# Simulated properties of MnV3Pd2F21, polymorph S324 (part 2 of 3)

The nominal charges in MnV3Pd2F21 are Mn +2, V +5, Pd +2 and F -1. A structure search gave the polymorphs and their orderings their names. “The learned potential” is the interatomic potential of that search. PET-MAD and PET-OMat are open learned potentials, and are named wherever they're used. Our DFT code, like VASP, is a plane-wave DFT code. These logs supplement a report on the compound, whose other calculations supply the inputs that aren't derived here.

S324, an ordered state, as relaxed in r²SCAN+rVV10 with no U, in fractional coordinates:
P-1; a 7.376, b 11.063, c 11.215, α 61.9, β 70.9, γ 90.0
Mn 2i 0.669 0.166 0.668
V 1g 0.000 0.500 0.500
V 1b 0.000 0.000 0.500
V 2i 0.668 0.165 0.172
V 2i 0.665 0.669 0.167
Pd 2i 0.172 0.166 0.661
Pd 1c 0.000 0.500 0.000
Pd 1e 0.500 0.500 0.000
F 2i 0.759 0.246 0.983
F 2i 0.910 0.421 0.688
F 2i 0.935 0.894 0.687
F 2i 0.731 0.783 0.982
F 2i 0.859 0.131 0.743
F 2i 0.782 0.552 0.910
F 2i 0.152 0.711 0.843
F 2i 0.161 0.956 0.826
F 2i 0.486 0.560 0.146
F 2i 0.470 0.786 0.192
F 2i 0.513 0.959 0.814
F 2i 0.507 0.724 0.828
F 2i 0.189 0.116 0.498
F 2i 0.190 0.887 0.468
F 2i 0.405 0.917 0.640
F 2i 0.550 0.561 0.354
F 2i 0.516 0.796 0.413
F 2i 0.823 0.376 0.513
F 2i 0.828 0.618 0.493
F 2i 0.162 0.223 0.819
F 2i 0.153 0.441 0.845
Mn has 6 F at 1.82–2.14 Å; V has 6 F at 1.73–1.98 Å; Pd has 6 F at 1.94–2.30 Å.
By those neighbours, no two Mn share an anion; no two V share an anion; the Pd polyhedra share corners with one another and form isolated groups and chains. All the bonds between cations and anions together form a three-dimensional network.

A calculation below may use another cell or other axes, or relax the structure again.

## Thermal expansion and heat capacity of polymorph S324

The phonons here are calculated in the learned interatomic potential that was used for the structure search.

A harmonic crystal doesn't expand. A real one does because its frequencies change with strain, so that straining it can lower the phonons' free energy at the cost of some elastic energy. Two routes are taken. The first expands to first order about the static structure, which gives every direction. The second finds the least of the free energy over several volumes, which also gives the bulk modulus against temperature, but it keeps the static shape of the cell at each volume. Neither includes the change of frequency that the phonons' own amplitudes bring.

### Polymorph S324

The structure (P-1, 54 atoms) was taken from DFT and relaxed again in the learned potential, since phonons need a structure at rest in the forces that are used. Its volume went from 13.876 to 14.057 Å³ per atom, a change of 1.3%, and the furthest that an atom moved within the cell was 0.136 Å. The conventional cell is then a = 7.419, b = 11.074 and c = 11.250 Å, with α = 62.3°, β = 70.5° and γ = 89.7°.

The force constants come from moving each of the 54 atoms of the primitive cell by ±0.02 Å along three axes, in a supercell of 2862 atoms whose shortest repeat is 36.1 Å. On a mesh of 8×6×6 wave vectors, which avoids Γ, the frequencies reach 24.96 THz and average 9.35 THz. The lowest is 0.19 THz, so none is imaginary.

The mesh's modes are spread as follows, per atom of the crystal. Each mode is divided among the elements by their shares of its kinetic energy.

| Frequency (THz) | All | F | V | Mn | Pd |
| --- | --- | --- | --- | --- | --- |
| 0.00 to 0.83 | 0.0117 | 0.0061 | 0.0020 | 0.0007 | 0.0029 |
| 0.83 to 1.66 | 0.1508 | 0.0955 | 0.0249 | 0.0061 | 0.0244 |
| 1.66 to 2.50 | 0.2162 | 0.1550 | 0.0303 | 0.0063 | 0.0246 |
| 2.50 to 3.33 | 0.1683 | 0.1191 | 0.0140 | 0.0069 | 0.0284 |
| 3.33 to 4.16 | 0.2500 | 0.2010 | 0.0100 | 0.0072 | 0.0318 |
| 4.16 to 4.99 | 0.1883 | 0.1557 | 0.0055 | 0.0061 | 0.0209 |
| 4.99 to 5.82 | 0.1051 | 0.0816 | 0.0049 | 0.0053 | 0.0133 |
| 5.82 to 6.66 | 0.1839 | 0.1322 | 0.0187 | 0.0118 | 0.0212 |
| 6.66 to 7.49 | 0.1613 | 0.1314 | 0.0140 | 0.0081 | 0.0078 |
| 7.49 to 8.32 | 0.1015 | 0.0821 | 0.0068 | 0.0068 | 0.0057 |
| 8.32 to 9.15 | 0.0683 | 0.0492 | 0.0107 | 0.0035 | 0.0050 |
| 9.15 to 9.98 | 0.1881 | 0.1513 | 0.0258 | 0.0051 | 0.0060 |
| 9.98 to 10.82 | 0.2800 | 0.2444 | 0.0243 | 0.0034 | 0.0078 |
| 10.82 to 11.65 | 0.0697 | 0.0551 | 0.0076 | 0.0016 | 0.0055 |
| 11.65 to 12.48 | 0.0568 | 0.0381 | 0.0105 | 0.0021 | 0.0062 |
| 12.48 to 13.31 | 0.0222 | 0.0131 | 0.0062 | 0.0021 | 0.0008 |
| 13.31 to 14.14 | 0.0370 | 0.0342 | 0.0024 | 0.0004 | 0.0001 |
| 14.14 to 14.98 | 0.0231 | 0.0227 | 0.0004 | 0.0000 | 0.0000 |
| 14.98 to 15.81 | 0.0694 | 0.0666 | 0.0014 | 0.0009 | 0.0005 |
| 15.81 to 16.64 | 0.0747 | 0.0571 | 0.0112 | 0.0042 | 0.0022 |
| 16.64 to 17.47 | 0.1370 | 0.1168 | 0.0140 | 0.0031 | 0.0030 |
| 17.47 to 18.30 | 0.0966 | 0.0695 | 0.0164 | 0.0081 | 0.0026 |
| 18.30 to 19.13 | 0.0615 | 0.0452 | 0.0099 | 0.0054 | 0.0010 |
| 19.13 to 19.97 | 0.0466 | 0.0318 | 0.0102 | 0.0041 | 0.0004 |
| 19.97 to 20.80 | 0.0739 | 0.0699 | 0.0025 | 0.0015 | 0.0001 |
| 20.80 to 21.63 | 0.0468 | 0.0461 | 0.0004 | 0.0002 | 0.0001 |
| 22.46 to 23.29 | 0.0080 | 0.0045 | 0.0035 | 0.0000 | 0.0000 |
| 23.29 to 24.13 | 0.0454 | 0.0256 | 0.0198 | 0.0000 | 0.0000 |
| 24.13 to 24.96 | 0.0577 | 0.0325 | 0.0251 | 0.0001 | 0.0000 |

#### Heat capacity and entropy

With x = hν/kT, a mode adds k·x²eˣ/(eˣ − 1)² to the heat capacity, k[x/(eˣ − 1) − ln(1 − e⁻ˣ)] to the entropy, and hν/2 + kT ln(1 − e⁻ˣ) to the free energy. These are averaged over the mesh, and given per atom. The mean square frequency is 127.42 THz², which corresponds to a Debye temperature of (h/k)·√(5⟨ν²⟩/3) = 699 K.

| T (K) | Free energy (meV) | Energy (meV) | Entropy (k) | Cv (k) | Cv (J/(g K)) |
| --- | --- | --- | --- | --- | --- |
| 0 | 58.03 | 58.03 | 0.0000 | 0.0000 | 0.0000 |
| 30 | 57.93 | 58.27 | 0.1325 | 0.2784 | 0.0762 |
| 40 | 57.77 | 58.58 | 0.2336 | 0.4318 | 0.1183 |
| 50 | 57.53 | 59.02 | 0.3461 | 0.5812 | 0.1592 |
| 75 | 56.46 | 60.64 | 0.6478 | 0.9217 | 0.2525 |
| 100 | 54.73 | 62.95 | 0.9542 | 1.2145 | 0.3327 |
| 125 | 52.35 | 65.85 | 1.2527 | 1.4633 | 0.4008 |
| 150 | 49.34 | 69.23 | 1.5387 | 1.6744 | 0.4586 |
| 200 | 41.55 | 77.20 | 2.0682 | 2.0048 | 0.5491 |
| 250 | 31.60 | 86.37 | 2.5425 | 2.2412 | 0.6139 |
| 300 | 19.71 | 96.41 | 2.9669 | 2.4105 | 0.6603 |
| 350 | 6.10 | 107.08 | 3.3482 | 2.5330 | 0.6938 |
| 400 | −9.09 | 118.20 | 3.6926 | 2.6232 | 0.7185 |
| 450 | −25.68 | 129.65 | 4.0056 | 2.6908 | 0.7371 |
| 500 | −43.56 | 141.36 | 4.2919 | 2.7424 | 0.7512 |
| 600 | −82.79 | 165.33 | 4.7988 | 2.8142 | 0.7709 |
| 700 | −126.07 | 189.79 | 5.2363 | 2.8602 | 0.7835 |
| 800 | −172.88 | 214.58 | 5.6204 | 2.8913 | 0.7920 |
| 900 | −222.82 | 239.59 | 5.9623 | 2.9132 | 0.7980 |
| 1000 | −275.54 | 264.77 | 6.2701 | 2.9291 | 0.8023 |

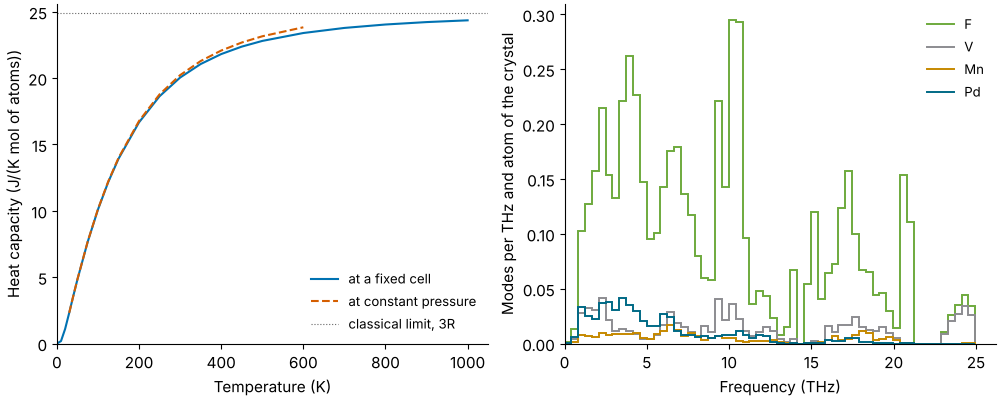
The lattice's heat capacity in S324 (left), and the density of the phonons from which it comes, divided among the elements by their shares of each mode's kinetic energy (right). The curve at constant pressure ends before the strain from warming passes 1.7% in the mean or 3% in one direction.

#### Stiffness

The cell was strained by ±0.6% in each of the six Voigt directions, with shears as engineering strains, and its atoms were relaxed each time. x, y and z are the Cartesian axes in which the conventional cell's unit vectors are a = (1.000, 0.002, 0.002), b = (0.002, 1.000, −0.005), c = (0.331, 0.467, 0.820). Stresses are in GPa, and positive in tension.

| Strain | xx | yy | zz | yz | xz | xy | Energy (meV/atom) | Largest shift (Å) |
| --- | --- | --- | --- | --- | --- | --- | --- | --- |
| +xx | 0.484 | 0.145 | 0.053 | 0.020 | −0.023 | −0.007 | 0.129 | 0.017 |
| −xx | −0.490 | −0.150 | −0.055 | −0.020 | 0.024 | 0.007 | 0.130 | 0.017 |
| +yy | 0.146 | 0.452 | 0.088 | 0.010 | −0.010 | −0.011 | 0.120 | 0.017 |
| −yy | −0.148 | −0.460 | −0.090 | −0.010 | 0.010 | 0.011 | 0.122 | 0.017 |
| +zz | 0.053 | 0.087 | 0.118 | 0.001 | −0.003 | −0.002 | 0.033 | 0.016 |
| −zz | −0.055 | −0.090 | −0.137 | 0.001 | 0.004 | 0.003 | 0.037 | 0.016 |
| +yz | 0.019 | 0.010 | 0.000 | 0.096 | −0.003 | −0.005 | 0.027 | 0.021 |
| −yz | −0.021 | −0.010 | 0.000 | −0.096 | 0.003 | 0.005 | 0.026 | 0.022 |
| +xz | −0.024 | −0.010 | −0.003 | −0.003 | 0.083 | 0.016 | 0.023 | 0.017 |
| −xz | 0.023 | 0.010 | 0.003 | 0.003 | −0.083 | −0.016 | 0.023 | 0.017 |
| +xy | −0.006 | −0.009 | −0.002 | −0.004 | 0.015 | 0.136 | 0.037 | 0.020 |
| −xy | 0.007 | 0.013 | 0.003 | 0.006 | −0.016 | −0.136 | 0.037 | 0.020 |

Each column of the stiffness is the difference between two such stresses over 0.012. So C₁₁ = (0.484 − (−0.490))/0.012 = 81.2 GPa. Making the matrix symmetric and giving it the relaxed structure's symmetry changes no entry by more than 0.1 GPa.

| C (GPa) | xx | yy | zz | yz | xz | xy |
| --- | --- | --- | --- | --- | --- | --- |
| xx | 81.2 | 24.5 | 9.0 | 3.4 | −3.9 | −1.1 |
| yy | 24.5 | 76.0 | 14.8 | 1.7 | −1.7 | −1.8 |
| zz | 9.0 | 14.8 | 21.3 | 0.0 | −0.6 | −0.4 |
| yz | 3.4 | 1.7 | 0.0 | 16.0 | −0.5 | −0.9 |
| xz | −3.9 | −1.7 | −0.6 | −0.5 | 13.8 | 2.6 |
| xy | −1.1 | −1.8 | −0.4 | −0.9 | 2.6 | 22.6 |

Its least eigenvalue is 12.9 GPa, so it resists every strain. Its inverse is the compliance S, and one over the sum of S's upper left nine entries is the static bulk modulus under even pressure, 19.2 GPa.

#### Grüneisen parameters

The force constants were calculated again in each of the twelve strained cells. A mode with eigenvector e and angular frequency ω then has γᵢ = −⟨e|∂D/∂εᵢ|e⟩/(2ω²) = −∂ln ω/∂εᵢ, where D is the dynamical matrix, and its volume parameter is the mean of γ along x, y and z. The optical modes at Γ are these. Modes within 0.005 THz share their mean. No separate long-range electric term is added to the phonons, so the splitting of longitudinal from transverse optical modes is missing at Γ and rough near it.

| Mode | THz | Mostly | γ xx | γ yy | γ zz | γ volume |
| --- | --- | --- | --- | --- | --- | --- |
| 4 | 1.06 | F 74% | 1.24 | −1.79 | 1.37 | 0.27 |
| 5 | 1.08 | F 61% | 1.85 | 2.81 | 2.38 | 2.35 |
| 6 | 1.17 | F 68% | 2.01 | 0.36 | 4.70 | 2.36 |
| 7 | 1.18 | F 67% | 2.01 | 0.36 | 4.70 | 2.36 |
| 8 | 1.35 | F 91% | −0.93 | −4.62 | 2.36 | −1.06 |
| 9 | 1.79 | F 70% | 0.96 | −0.65 | 1.48 | 0.60 |
| 10 | 1.81 | F 66% | 0.27 | −0.64 | 1.49 | 0.38 |
| 11 | 1.92 | F 74% | −0.10 | 0.31 | 0.97 | 0.40 |
| 12 | 1.98 | F 75% | 0.14 | 0.31 | 1.08 | 0.51 |
| 13 | 2.06 | F 48% | 0.65 | 0.69 | 0.41 | 0.58 |
| 14 | 2.08 | F 54% | 0.29 | 0.77 | 0.85 | 0.64 |
| 15 | 2.14 | F 73% | 0.07 | 0.94 | 1.28 | 0.76 |
| 16 | 2.17 | F 60% | 0.41 | 0.04 | 0.86 | 0.44 |
| 17 | 2.25 | F 81% | 0.11 | −0.84 | 1.15 | 0.14 |
| 18 | 2.30 | F 91% | −0.69 | −1.96 | 0.85 | −0.60 |
| 19 | 2.32 | F 69% | 0.14 | −0.12 | 0.75 | 0.26 |
| 20 | 2.38 | F 56% | 1.36 | 0.88 | 1.34 | 1.19 |
| 21 | 2.63 | F 65% | 0.01 | 0.52 | 0.81 | 0.45 |
| 22 | 2.63 | F 73% | 0.01 | 0.52 | 0.81 | 0.45 |
| 23 | 2.66 | F 69% | 0.12 | 0.68 | 0.62 | 0.47 |
| 24 | 2.68 | F 75% | −0.02 | 0.91 | 0.67 | 0.52 |
| 25 | 2.74 | F 67% | −0.18 | −0.05 | 0.00 | −0.07 |
| 26 | 2.77 | F 79% | −0.16 | 0.52 | 0.49 | 0.28 |
| 27 | 3.17 | F 81% | 0.67 | 1.81 | 1.01 | 1.16 |
| 28 | 3.21 | F 94% | 0.66 | 2.03 | 1.01 | 1.23 |
| 29 | 3.37 | F 57% | 0.65 | 0.32 | 0.43 | 0.46 |
| 30 | 3.41 | F 83% | 0.01 | 0.22 | 0.72 | 0.32 |
| 31 | 3.42 | F 56% | 0.10 | 0.54 | 0.48 | 0.37 |
| 32 | 3.51 | F 94% | 0.35 | 1.68 | 1.34 | 1.13 |
| 33 | 3.53 | F 58% | 0.31 | 1.71 | 0.44 | 0.82 |
| 34 | 3.62 | F 83% | 0.50 | 1.68 | 0.62 | 0.94 |
| 35 | 3.63 | F 92% | 0.41 | 1.93 | 1.10 | 1.15 |
| 36 | 3.71 | F 83% | −0.37 | 1.21 | 0.48 | 0.44 |
| 37 | 3.81 | F 90% | −0.33 | 1.39 | 0.14 | 0.40 |
| 38 | 3.82 | F 94% | −0.47 | 1.93 | 0.98 | 0.81 |
| 39 | 3.85 | F 68% | 0.14 | 0.97 | 0.20 | 0.44 |
| 40 | 3.86 | F 70% | −0.34 | 0.83 | 0.32 | 0.27 |
| 41 | 3.99 | F 88% | 0.13 | 1.45 | 0.59 | 0.72 |
| 42 | 4.08 | F 83% | 0.00 | 1.21 | 0.50 | 0.57 |
| 43 | 4.22 | F 70% | 0.48 | 0.85 | 0.64 | 0.66 |
| 44 | 4.24 | F 90% | 0.42 | 1.13 | 0.83 | 0.79 |
| 45 | 4.31 | F 68% | 0.25 | 0.30 | 0.37 | 0.31 |
| 46 | 4.32 | F 93% | −0.10 | 1.77 | 1.12 | 0.93 |
| 47 | 4.38 | F 90% | 0.00 | 1.16 | 0.93 | 0.70 |
| 48 | 4.41 | F 79% | 0.34 | 1.46 | 0.65 | 0.82 |
| 49 | 4.50 | F 79% | 0.08 | 0.96 | 0.72 | 0.59 |
| 50 | 4.55 | F 84% | 0.63 | 0.73 | 0.53 | 0.63 |
| 51 | 4.58 | F 71% | 0.78 | 0.63 | 0.60 | 0.67 |
| 52 | 4.81 | F 78% | 0.19 | 0.78 | 0.36 | 0.44 |
| 53 | 4.81 | F 97% | −0.14 | 1.34 | 0.62 | 0.60 |
| 54 | 4.95 | F 77% | −0.14 | 1.26 | 0.58 | 0.57 |
| 55 | 5.16 | F 73% | −0.35 | 1.09 | 0.51 | 0.42 |
| 56 | 5.41 | F 95% | 0.59 | 0.18 | 0.01 | 0.26 |
| 57 | 5.54 | F 72% | 0.31 | 1.22 | 0.44 | 0.66 |
| 58 | 5.62 | F 72% | 0.14 | 1.25 | 0.41 | 0.60 |
| 59 | 5.84 | F 71% | 0.27 | 0.84 | 0.38 | 0.50 |
| 60 | 5.95 | F 62% | 0.57 | 0.81 | 0.28 | 0.55 |
| 61 | 6.03 | F 73% | 0.14 | 0.49 | 0.30 | 0.31 |
| 62 | 6.20 | F 76% | 0.33 | 0.69 | 0.11 | 0.38 |
| 63 | 6.23 | F 82% | 0.75 | 0.17 | 0.06 | 0.33 |
| 64 | 6.29 | F 70% | 0.79 | 0.36 | 0.03 | 0.40 |
| 65 | 6.34 | F 76% | 1.05 | 0.21 | 0.14 | 0.47 |
| 66 | 6.37 | F 77% | 0.45 | 0.61 | 0.19 | 0.42 |
| 67 | 6.40 | F 72% | 0.27 | 0.22 | 0.14 | 0.21 |
| 68 | 6.48 | F 70% | 0.18 | 0.64 | 0.06 | 0.29 |
| 69 | 6.51 | F 80% | 0.23 | 0.63 | 0.18 | 0.35 |
| 70 | 6.61 | F 84% | 0.36 | 0.43 | 0.11 | 0.30 |
| 71 | 6.72 | F 74% | 0.25 | 0.52 | 0.13 | 0.30 |
| 72 | 6.83 | F 73% | 0.16 | 0.60 | 0.13 | 0.30 |
| 73 | 6.89 | F 96% | 1.68 | −0.06 | 0.00 | 0.54 |
| 74 | 7.01 | F 72% | 0.35 | 0.14 | −0.06 | 0.15 |
| 75 | 7.20 | F 86% | 0.44 | 0.47 | 0.26 | 0.39 |
| 76 | 7.22 | F 85% | 0.35 | 0.67 | 0.27 | 0.43 |
| 77 | 7.34 | F 67% | 1.10 | −0.17 | −0.13 | 0.26 |
| 78 | 7.39 | F 86% | 0.29 | 0.52 | 0.22 | 0.34 |
| 79 | 7.48 | F 75% | 0.33 | 0.03 | 0.09 | 0.15 |
| 80 | 7.69 | F 78% | 0.91 | 0.09 | 0.10 | 0.37 |
| 81 | 7.71 | F 95% | 0.97 | −0.01 | 0.01 | 0.32 |
| 82 | 7.91 | F 89% | 1.00 | 0.02 | 0.04 | 0.35 |
| 83 | 7.99 | F 76% | 0.87 | 0.16 | 0.13 | 0.38 |
| 84 | 8.02 | F 85% | 0.38 | 0.12 | 0.15 | 0.22 |
| 85 | 8.70 | F 60% | 0.68 | 0.57 | 0.06 | 0.44 |
| 86 | 8.78 | F 68% | 0.46 | 0.45 | 0.09 | 0.33 |
| 87 | 9.21 | F 80% | 0.14 | 0.03 | −0.01 | 0.05 |
| 88 | 9.24 | F 98% | 0.13 | −0.01 | 0.01 | 0.04 |
| 89 | 9.34 | F 81% | 0.41 | 0.10 | 0.03 | 0.18 |
| 90 | 9.35 | F 81% | 0.41 | 0.10 | 0.03 | 0.18 |
| 91 | 9.37 | F 82% | 0.28 | −0.08 | −0.02 | 0.06 |
| 92 | 9.44 | F 66% | 0.23 | −0.08 | −0.05 | 0.03 |
| 93 | 9.64 | F 75% | 0.24 | −0.08 | −0.01 | 0.05 |
| 94 | 9.70 | F 86% | 0.44 | 1.02 | 0.25 | 0.57 |
| 95 | 9.74 | F 86% | 2.35 | 0.66 | 0.15 | 1.05 |
| 96 | 9.89 | F 70% | 2.77 | 0.80 | 0.11 | 1.22 |
| 97 | 10.01 | F 76% | 0.17 | 0.87 | 0.17 | 0.41 |
| 98 | 10.10 | F 78% | 0.10 | 0.88 | 0.14 | 0.38 |
| 99 | 10.15 | F 82% | 0.40 | 0.94 | 0.32 | 0.55 |
| 100 | 10.20 | F 90% | 0.38 | 0.65 | 0.29 | 0.44 |
| 101 | 10.22 | F 93% | 0.52 | 0.98 | 0.29 | 0.60 |
| 102 | 10.25 | F 84% | 0.33 | 0.81 | 0.33 | 0.49 |
| 103 | 10.33 | F 97% | 0.33 | 0.83 | 0.31 | 0.49 |
| 104 | 10.39 | F 77% | 0.48 | 1.02 | 0.29 | 0.60 |
| 105 | 10.42 | F 87% | 0.71 | 1.27 | 0.42 | 0.80 |
| 106 | 10.44 | F 79% | 0.37 | 0.99 | 0.32 | 0.56 |
| 107 | 10.46 | F 91% | 0.36 | 0.89 | 0.43 | 0.56 |
| 108 | 10.58 | F 88% | 0.13 | 0.95 | 0.41 | 0.50 |
| 109 | 10.60 | F 87% | 0.60 | 1.04 | 0.40 | 0.68 |
| 110 | 10.68 | F 99% | 0.41 | 0.66 | 0.26 | 0.44 |
| 111 | 10.71 | F 84% | 1.35 | 0.93 | 0.28 | 0.86 |
| 112 | 10.73 | F 95% | 0.30 | 0.67 | 0.28 | 0.42 |
| 113 | 10.79 | F 81% | 1.42 | 0.80 | 0.24 | 0.82 |
| 114 | 10.83 | F 88% | 0.61 | 0.90 | 0.34 | 0.62 |
| 115 | 11.58 | F 69% | 0.86 | 1.29 | 0.33 | 0.83 |
| 116 | 11.76 | F 73% | 1.41 | 1.20 | 0.31 | 0.98 |
| 117 | 11.89 | F 63% | 0.67 | 1.41 | 0.31 | 0.80 |
| 118 | 12.13 | F 67% | 1.09 | 1.58 | 0.27 | 0.98 |
| 119 | 12.17 | F 66% | 0.72 | 1.39 | 0.26 | 0.79 |
| 120 | 12.93 | F 57% | 0.98 | 1.60 | 0.25 | 0.94 |
| 121 | 13.84 | F 87% | 1.26 | 1.04 | 0.21 | 0.84 |
| 122 | 14.05 | F 98% | 0.97 | 0.69 | 0.14 | 0.60 |
| 123 | 14.94 | F 100% | 0.63 | 0.88 | 0.15 | 0.55 |
| 124 | 14.95 | F 99% | 0.76 | 0.84 | 0.12 | 0.57 |
| 125 | 15.00 | F 96% | 0.49 | 0.58 | 0.19 | 0.42 |
| 126 | 15.19 | F 98% | 0.62 | 0.85 | 0.13 | 0.53 |
| 127 | 15.81 | F 91% | 0.22 | 0.53 | 0.09 | 0.28 |
| 128 | 15.83 | F 70% | 0.51 | 0.79 | 0.13 | 0.47 |
| 129 | 16.13 | F 75% | 0.53 | 0.76 | 0.22 | 0.50 |
| 130 | 16.23 | F 76% | 0.53 | 0.89 | 0.22 | 0.55 |
| 131 | 16.58 | F 79% | 0.71 | 0.58 | 0.12 | 0.47 |
| 132 | 16.59 | F 81% | 0.99 | 0.62 | 0.05 | 0.55 |
| 133 | 16.73 | F 92% | 1.11 | 0.35 | 0.01 | 0.49 |
| 134 | 16.99 | F 73% | 0.44 | 0.49 | 0.14 | 0.36 |
| 135 | 17.16 | F 94% | 0.33 | 0.47 | 0.10 | 0.30 |
| 136 | 17.17 | F 97% | 0.24 | 0.47 | 0.11 | 0.27 |
| 137 | 17.32 | F 90% | 0.29 | 0.53 | 0.15 | 0.32 |
| 138 | 17.33 | F 64% | 0.28 | 0.79 | 0.07 | 0.38 |
| 139 | 17.45 | F 93% | 0.37 | 0.36 | 0.11 | 0.28 |
| 140 | 17.48 | F 75% | 1.30 | 0.39 | 0.00 | 0.56 |
| 141 | 17.69 | F 82% | 0.39 | 0.64 | 0.15 | 0.39 |
| 142 | 17.75 | F 61% | 0.56 | 0.53 | 0.03 | 0.37 |
| 143 | 18.22 | F 74% | 0.25 | 0.28 | 0.13 | 0.22 |
| 144 | 18.28 | F 80% | 0.89 | 0.33 | 0.05 | 0.42 |
| 145 | 18.32 | F 70% | 1.19 | 0.25 | 0.04 | 0.49 |
| 146 | 18.34 | F 59% | 1.62 | 0.25 | −0.04 | 0.61 |
| 147 | 18.87 | F 70% | 0.24 | 0.50 | 0.09 | 0.28 |
| 148 | 19.09 | F 75% | 0.31 | 0.58 | 0.06 | 0.32 |
| 149 | 19.54 | F 67% | 0.28 | 0.46 | 0.09 | 0.28 |
| 150 | 19.74 | F 66% | 0.43 | 0.48 | 0.04 | 0.32 |
| 151 | 20.64 | F 100% | −0.10 | −0.06 | 0.19 | 0.01 |
| 152 | 20.70 | F 100% | −0.08 | −0.04 | 0.21 | 0.03 |
| 153 | 20.78 | F 98% | 0.02 | 0.05 | 0.28 | 0.12 |
| 154 | 20.80 | F 98% | 0.00 | −0.04 | 0.25 | 0.07 |
| 155 | 20.83 | F 99% | −0.03 | 0.02 | 0.31 | 0.10 |
| 156 | 20.93 | F 99% | 0.03 | −0.01 | 0.42 | 0.15 |
| 157 | 23.13 | F 57% | −0.10 | −0.18 | 0.09 | −0.06 |
| 158 | 23.65 | F 56% | −0.01 | −0.12 | 0.05 | −0.03 |
| 159 | 24.20 | F 57% | −0.06 | −0.15 | 0.36 | 0.05 |
| 160 | 24.25 | F 57% | −0.07 | −0.16 | 0.39 | 0.05 |
| 161 | 24.59 | F 56% | −0.01 | −0.02 | 0.29 | 0.09 |
| 162 | 24.60 | F 56% | −0.03 | −0.06 | 0.29 | 0.07 |

Over the whole mesh, with the branches numbered by frequency at each wave vector:

| Branch | Range (THz) | Mean γ | Its standard deviation | Heat capacity at 300 K (k) | Mostly |
| --- | --- | --- | --- | --- | --- |
| 1 | 0.19 to 1.17 | 1.00 | 1.31 | 0.998 | F 55% |
| 2 | 0.29 to 1.24 | 0.90 | 1.11 | 0.998 | F 57% |
| 3 | 0.48 to 1.30 | 0.85 | 0.76 | 0.998 | F 59% |
| 4 | 0.92 to 1.45 | 0.63 | 0.58 | 0.997 | F 61% |
| 5 | 0.99 to 1.50 | 0.81 | 0.55 | 0.997 | F 62% |
| 6 | 1.08 to 1.54 | 0.86 | 0.50 | 0.996 | F 64% |
| 7 | 1.16 to 1.62 | 0.82 | 0.65 | 0.996 | F 66% |
| 8 | 1.27 to 1.66 | 0.48 | 0.76 | 0.995 | F 70% |
| 9 | 1.48 to 1.76 | 0.55 | 0.56 | 0.994 | F 69% |
| 10 | 1.62 to 1.86 | 0.34 | 0.46 | 0.994 | F 74% |
| 11 | 1.72 to 1.95 | 0.41 | 0.45 | 0.993 | F 73% |
| 12 | 1.81 to 2.00 | 0.60 | 0.40 | 0.992 | F 73% |
| 13 | 1.89 to 2.08 | 0.56 | 0.32 | 0.991 | F 71% |
| 14 | 1.98 to 2.14 | 0.56 | 0.32 | 0.991 | F 72% |
| 15 | 2.05 to 2.20 | 0.42 | 0.28 | 0.990 | F 71% |
| 16 | 2.12 to 2.26 | 0.44 | 0.27 | 0.990 | F 73% |
| 17 | 2.16 to 2.31 | 0.49 | 0.33 | 0.989 | F 72% |
| 18 | 2.24 to 2.41 | 0.54 | 0.35 | 0.989 | F 70% |
| 19 | 2.30 to 2.47 | 0.41 | 0.38 | 0.988 | F 70% |
| 20 | 2.35 to 2.53 | 0.35 | 0.30 | 0.987 | F 70% |
| 21 | 2.43 to 2.64 | 0.35 | 0.30 | 0.987 | F 69% |
| 22 | 2.46 to 2.71 | 0.42 | 0.29 | 0.986 | F 69% |
| 23 | 2.56 to 2.75 | 0.48 | 0.26 | 0.985 | F 70% |
| 24 | 2.63 to 2.79 | 0.54 | 0.23 | 0.984 | F 70% |
| 25 | 2.72 to 2.96 | 0.43 | 0.25 | 0.983 | F 70% |
| 26 | 2.79 to 3.06 | 0.31 | 0.18 | 0.982 | F 69% |
| 27 | 2.94 to 3.16 | 0.41 | 0.26 | 0.980 | F 70% |
| 28 | 3.08 to 3.24 | 0.61 | 0.25 | 0.979 | F 73% |
| 29 | 3.13 to 3.34 | 0.65 | 0.23 | 0.978 | F 74% |
| 30 | 3.23 to 3.39 | 0.60 | 0.20 | 0.977 | F 74% |
| 31 | 3.33 to 3.48 | 0.68 | 0.25 | 0.976 | F 76% |
| 32 | 3.40 to 3.56 | 0.62 | 0.27 | 0.975 | F 76% |
| 33 | 3.49 to 3.63 | 0.61 | 0.23 | 0.973 | F 74% |
| 34 | 3.52 to 3.67 | 0.56 | 0.17 | 0.973 | F 78% |
| 35 | 3.59 to 3.73 | 0.65 | 0.17 | 0.972 | F 82% |
| 36 | 3.66 to 3.78 | 0.70 | 0.17 | 0.971 | F 83% |
| 37 | 3.72 to 3.84 | 0.56 | 0.15 | 0.970 | F 81% |
| 38 | 3.77 to 3.91 | 0.60 | 0.16 | 0.969 | F 82% |
| 39 | 3.84 to 3.97 | 0.57 | 0.15 | 0.968 | F 83% |
| 40 | 3.87 to 4.02 | 0.62 | 0.16 | 0.967 | F 84% |
| 41 | 3.90 to 4.08 | 0.64 | 0.16 | 0.967 | F 84% |
| 42 | 3.96 to 4.12 | 0.68 | 0.14 | 0.966 | F 84% |
| 43 | 4.00 to 4.21 | 0.70 | 0.13 | 0.965 | F 81% |
| 44 | 4.10 to 4.27 | 0.72 | 0.14 | 0.963 | F 81% |
| 45 | 4.15 to 4.32 | 0.62 | 0.15 | 0.962 | F 81% |
| 46 | 4.27 to 4.39 | 0.64 | 0.12 | 0.961 | F 83% |
| 47 | 4.31 to 4.45 | 0.68 | 0.16 | 0.960 | F 84% |
| 48 | 4.36 to 4.53 | 0.73 | 0.14 | 0.959 | F 83% |
| 49 | 4.42 to 4.60 | 0.80 | 0.18 | 0.958 | F 83% |
| 50 | 4.50 to 4.70 | 0.71 | 0.17 | 0.956 | F 82% |
| 51 | 4.56 to 4.82 | 0.61 | 0.16 | 0.954 | F 81% |
| 52 | 4.72 to 4.97 | 0.48 | 0.14 | 0.952 | F 85% |
| 53 | 4.82 to 5.01 | 0.55 | 0.13 | 0.950 | F 84% |
| 54 | 4.88 to 5.13 | 0.54 | 0.16 | 0.948 | F 81% |
| 55 | 5.03 to 5.31 | 0.50 | 0.15 | 0.945 | F 80% |
| 56 | 5.22 to 5.50 | 0.58 | 0.12 | 0.941 | F 79% |
| 57 | 5.38 to 5.67 | 0.46 | 0.10 | 0.938 | F 80% |
| 58 | 5.55 to 5.72 | 0.36 | 0.11 | 0.935 | F 80% |
| 59 | 5.68 to 5.91 | 0.39 | 0.13 | 0.932 | F 66% |
| 60 | 5.80 to 5.99 | 0.37 | 0.13 | 0.929 | F 69% |
| 61 | 5.92 to 6.10 | 0.29 | 0.09 | 0.927 | F 74% |
| 62 | 5.99 to 6.16 | 0.35 | 0.10 | 0.925 | F 71% |
| 63 | 6.06 to 6.28 | 0.37 | 0.08 | 0.923 | F 75% |
| 64 | 6.18 to 6.32 | 0.34 | 0.08 | 0.921 | F 75% |
| 65 | 6.27 to 6.39 | 0.37 | 0.10 | 0.919 | F 73% |
| 66 | 6.32 to 6.45 | 0.38 | 0.10 | 0.917 | F 69% |
| 67 | 6.39 to 6.56 | 0.32 | 0.09 | 0.916 | F 69% |
| 68 | 6.45 to 6.61 | 0.30 | 0.10 | 0.914 | F 71% |
| 69 | 6.50 to 6.74 | 0.26 | 0.09 | 0.912 | F 72% |
| 70 | 6.62 to 6.82 | 0.30 | 0.07 | 0.909 | F 78% |
| 71 | 6.69 to 6.89 | 0.31 | 0.07 | 0.907 | F 82% |
| 72 | 6.76 to 6.95 | 0.35 | 0.07 | 0.905 | F 82% |
| 73 | 6.81 to 7.06 | 0.35 | 0.07 | 0.903 | F 84% |
| 74 | 6.93 to 7.12 | 0.32 | 0.07 | 0.901 | F 82% |
| 75 | 7.06 to 7.19 | 0.30 | 0.09 | 0.898 | F 83% |
| 76 | 7.08 to 7.31 | 0.30 | 0.10 | 0.896 | F 84% |
| 77 | 7.29 to 7.43 | 0.28 | 0.07 | 0.892 | F 82% |
| 78 | 7.36 to 7.57 | 0.23 | 0.07 | 0.889 | F 78% |
| 79 | 7.48 to 7.80 | 0.23 | 0.09 | 0.885 | F 79% |
| 80 | 7.64 to 7.91 | 0.28 | 0.08 | 0.881 | F 81% |
| 81 | 7.72 to 8.02 | 0.32 | 0.10 | 0.877 | F 82% |
| 82 | 7.85 to 8.40 | 0.54 | 0.24 | 0.872 | F 80% |
| 83 | 7.90 to 8.46 | 0.56 | 0.23 | 0.868 | F 80% |
| 84 | 8.06 to 8.60 | 0.58 | 0.22 | 0.863 | F 76% |
| 85 | 8.52 to 8.78 | 0.60 | 0.20 | 0.854 | F 66% |
| 86 | 8.78 to 9.09 | 0.53 | 0.14 | 0.847 | F 69% |
| 87 | 9.09 to 9.21 | 0.18 | 0.22 | 0.839 | F 82% |
| 88 | 9.12 to 9.28 | 0.24 | 0.20 | 0.837 | F 86% |
| 89 | 9.19 to 9.34 | 0.19 | 0.17 | 0.835 | F 87% |
| 90 | 9.26 to 9.37 | 0.13 | 0.05 | 0.834 | F 84% |
| 91 | 9.30 to 9.49 | 0.16 | 0.11 | 0.832 | F 75% |
| 92 | 9.35 to 9.56 | 0.16 | 0.12 | 0.830 | F 73% |
| 93 | 9.38 to 9.64 | 0.28 | 0.22 | 0.827 | F 75% |
| 94 | 9.46 to 9.71 | 0.39 | 0.23 | 0.825 | F 84% |
| 95 | 9.57 to 9.80 | 0.57 | 0.40 | 0.822 | F 79% |
| 96 | 9.78 to 9.92 | 0.84 | 0.18 | 0.816 | F 81% |
| 97 | 9.89 to 10.05 | 0.59 | 0.14 | 0.813 | F 82% |
| 98 | 9.96 to 10.12 | 0.53 | 0.13 | 0.810 | F 82% |
| 99 | 10.06 to 10.17 | 0.46 | 0.07 | 0.808 | F 85% |
| 100 | 10.11 to 10.23 | 0.45 | 0.06 | 0.806 | F 88% |
| 101 | 10.17 to 10.28 | 0.50 | 0.06 | 0.804 | F 87% |
| 102 | 10.22 to 10.30 | 0.49 | 0.05 | 0.803 | F 88% |
| 103 | 10.26 to 10.33 | 0.51 | 0.06 | 0.802 | F 89% |
| 104 | 10.28 to 10.40 | 0.54 | 0.06 | 0.800 | F 85% |
| 105 | 10.36 to 10.44 | 0.57 | 0.05 | 0.798 | F 84% |
| 106 | 10.40 to 10.51 | 0.58 | 0.05 | 0.796 | F 87% |
| 107 | 10.45 to 10.56 | 0.56 | 0.04 | 0.794 | F 88% |
| 108 | 10.50 to 10.60 | 0.54 | 0.06 | 0.793 | F 90% |
| 109 | 10.55 to 10.67 | 0.59 | 0.08 | 0.791 | F 90% |
| 110 | 10.60 to 10.71 | 0.55 | 0.08 | 0.789 | F 91% |
| 111 | 10.66 to 10.77 | 0.55 | 0.11 | 0.787 | F 91% |
| 112 | 10.72 to 10.85 | 0.65 | 0.14 | 0.785 | F 87% |
| 113 | 10.79 to 10.94 | 0.64 | 0.08 | 0.783 | F 87% |
| 114 | 10.83 to 11.11 | 0.79 | 0.09 | 0.779 | F 81% |
| 115 | 11.01 to 11.56 | 0.86 | 0.07 | 0.769 | F 74% |
| 116 | 11.25 to 11.84 | 0.86 | 0.10 | 0.758 | F 71% |
| 117 | 11.58 to 12.02 | 0.86 | 0.11 | 0.748 | F 71% |
| 118 | 11.93 to 12.32 | 0.85 | 0.12 | 0.737 | F 67% |
| 119 | 12.22 to 12.55 | 0.84 | 0.08 | 0.728 | F 61% |
| 120 | 12.77 to 12.99 | 0.93 | 0.02 | 0.711 | F 59% |
| 121 | 13.65 to 13.88 | 0.84 | 0.02 | 0.678 | F 88% |
| 122 | 13.98 to 14.07 | 0.62 | 0.02 | 0.668 | F 97% |
| 123 | 14.81 to 14.96 | 0.49 | 0.03 | 0.636 | F 98% |
| 124 | 14.95 to 15.06 | 0.58 | 0.02 | 0.632 | F 98% |
| 125 | 14.98 to 15.13 | 0.50 | 0.03 | 0.630 | F 98% |
| 126 | 15.19 to 15.38 | 0.54 | 0.01 | 0.622 | F 97% |
| 127 | 15.62 to 15.79 | 0.33 | 0.02 | 0.606 | F 91% |
| 128 | 15.84 to 16.06 | 0.45 | 0.02 | 0.598 | F 72% |
| 129 | 16.10 to 16.28 | 0.49 | 0.03 | 0.589 | F 76% |
| 130 | 16.20 to 16.45 | 0.53 | 0.03 | 0.584 | F 76% |
| 131 | 16.44 to 16.69 | 0.54 | 0.03 | 0.575 | F 82% |
| 132 | 16.57 to 16.82 | 0.46 | 0.03 | 0.569 | F 85% |
| 133 | 16.72 to 16.93 | 0.47 | 0.06 | 0.565 | F 86% |
| 134 | 16.82 to 17.07 | 0.40 | 0.04 | 0.561 | F 82% |
| 135 | 16.97 to 17.22 | 0.35 | 0.05 | 0.556 | F 86% |
| 136 | 17.08 to 17.29 | 0.34 | 0.04 | 0.552 | F 86% |
| 137 | 17.19 to 17.39 | 0.33 | 0.05 | 0.549 | F 87% |
| 138 | 17.29 to 17.48 | 0.37 | 0.05 | 0.545 | F 85% |
| 139 | 17.39 to 17.56 | 0.39 | 0.06 | 0.541 | F 81% |
| 140 | 17.47 to 17.73 | 0.41 | 0.04 | 0.538 | F 73% |
| 141 | 17.58 to 17.94 | 0.39 | 0.04 | 0.533 | F 72% |
| 142 | 17.69 to 18.22 | 0.42 | 0.06 | 0.526 | F 68% |
| 143 | 17.94 to 18.28 | 0.40 | 0.06 | 0.520 | F 70% |
| 144 | 18.15 to 18.47 | 0.41 | 0.08 | 0.512 | F 73% |
| 145 | 18.25 to 18.77 | 0.35 | 0.08 | 0.507 | F 72% |
| 146 | 18.38 to 18.94 | 0.32 | 0.06 | 0.499 | F 76% |
| 147 | 18.65 to 19.44 | 0.32 | 0.05 | 0.487 | F 73% |
| 148 | 18.75 to 19.73 | 0.34 | 0.03 | 0.477 | F 71% |
| 149 | 19.14 to 19.91 | 0.32 | 0.04 | 0.469 | F 68% |
| 150 | 19.42 to 20.32 | 0.30 | 0.02 | 0.455 | F 64% |
| 151 | 20.63 to 20.66 | 0.00 | 0.00 | 0.432 | F 100% |
| 152 | 20.68 to 20.74 | 0.06 | 0.01 | 0.430 | F 99% |
| 153 | 20.71 to 20.78 | 0.08 | 0.02 | 0.429 | F 99% |
| 154 | 20.78 to 20.83 | 0.08 | 0.01 | 0.427 | F 99% |
| 155 | 20.81 to 20.88 | 0.11 | 0.01 | 0.426 | F 99% |
| 156 | 20.88 to 20.99 | 0.14 | 0.02 | 0.423 | F 98% |
| 157 | 23.11 to 23.66 | −0.04 | 0.02 | 0.349 | F 56% |
| 158 | 23.55 to 23.88 | −0.02 | 0.01 | 0.339 | F 56% |
| 159 | 23.82 to 24.30 | 0.03 | 0.02 | 0.330 | F 56% |
| 160 | 23.96 to 24.47 | 0.05 | 0.01 | 0.324 | F 56% |
| 161 | 24.41 to 24.77 | 0.08 | 0.01 | 0.317 | F 56% |
| 162 | 24.56 to 24.96 | 0.10 | 0.01 | 0.310 | F 56% |

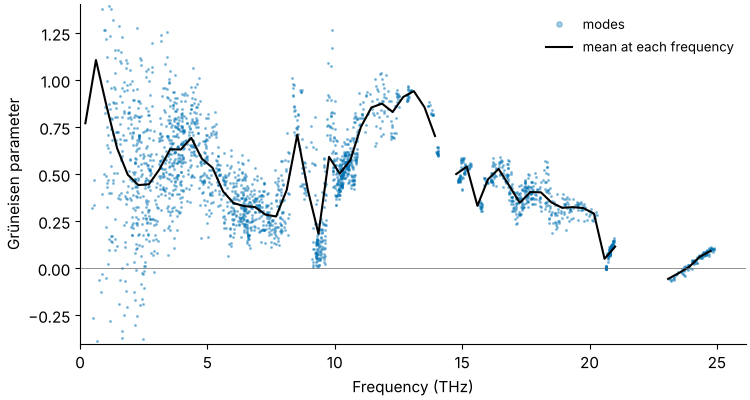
The volume Grüneisen parameters of 2,500 modes of S324 picked at random from the mesh, of which 33 lie outside the plot. A positive one softens as the crystal swells. Modes with a negative one hold 2.7% of the heat capacity at 300 K.

#### Expansion to first order

Warming at a fixed cell builds up a thermal pressure, positive in compression, whose slope with temperature is Σ c·γᵢ/V over the modes, where c is a mode's heat capacity. Letting the cell yield turns that into α = S·Σ c·γ/V. At 300 K, Cv = 2.4105 k per atom and V = 14.057 Å³ per atom, so Cv/V = 2.3675 MPa/K.

| Direction | γ, weighted by heat capacity | Thermal pressure's slope (MPa/K) | α (10⁻⁶/K) |
| --- | --- | --- | --- |
| xx | 0.395 | 0.934 | 4.37 |
| yy | 0.600 | 1.420 | 8.52 |
| zz | 0.491 | 1.162 | 47.09 |
| yz | −0.014 | −0.033 | −3.26 |
| xz | 0.040 | 0.095 | 10.24 |
| xy | 0.034 | 0.080 | 3.99 |

The first three add up to a volume coefficient of 60.0×10⁻⁶/K, and the shears are engineering strains. The tensor's principal values are 2.9, 9.3, 47.7×10⁻⁶/K. Zero-point motion alone swells the static cell by 0.97% in volume. The heat capacity at constant pressure adds T·V·α·C·α, which is 0.0221 k per atom at 300 K.

| T (K) | γ = αBV/Cv | α along a (10⁻⁶/K) | along b | along c | α volume | Volume over the static one (%) | Cp (J/(K mol of atoms)) |
| --- | --- | --- | --- | --- | --- | --- | --- |
| 30 | 1.177 | −0.38 | −2.67 | 13.73 | 16.72 | 0.987 | 2.316 |
| 40 | 1.026 | −0.71 | −2.42 | 17.95 | 22.61 | 1.007 | 3.595 |
| 50 | 0.925 | −0.95 | −1.78 | 21.08 | 27.43 | 1.032 | 4.840 |
| 75 | 0.767 | −0.89 | 0.12 | 25.95 | 36.07 | 1.112 | 7.683 |
| 100 | 0.676 | −0.23 | 1.84 | 28.73 | 41.91 | 1.210 | 10.130 |
| 125 | 0.619 | 0.60 | 3.33 | 30.62 | 46.25 | 1.320 | 12.214 |
| 150 | 0.581 | 1.41 | 4.59 | 32.01 | 49.64 | 1.440 | 13.986 |
| 200 | 0.533 | 2.76 | 6.49 | 33.96 | 54.52 | 1.702 | 16.771 |
| 250 | 0.505 | 3.73 | 7.73 | 35.24 | 57.76 | 1.983 | 18.776 |
| 300 | 0.488 | 4.40 | 8.55 | 36.13 | 59.98 | 2.278 | 20.225 |
| 350 | 0.476 | 4.88 | 9.10 | 36.76 | 61.54 | 2.582 | 21.286 |
| 400 | 0.468 | 5.22 | 9.49 | 37.22 | 62.67 | 2.892 | 22.078 |
| 450 | 0.462 | 5.47 | 9.76 | 37.57 | 63.50 | 3.208 | 22.681 |
| 500 | 0.458 | 5.66 | 9.97 | 37.83 | 64.13 | 3.527 | 23.152 |
| 600 | 0.453 | 5.91 | 10.24 | 38.20 | 65.00 | 4.173 | 23.830 |

Under 30 K the mesh is too coarse for the few modes that count. By 700 K the strain from warming has passed 1.7% in the mean or 3% in one direction, and a theory of first order gives no value.

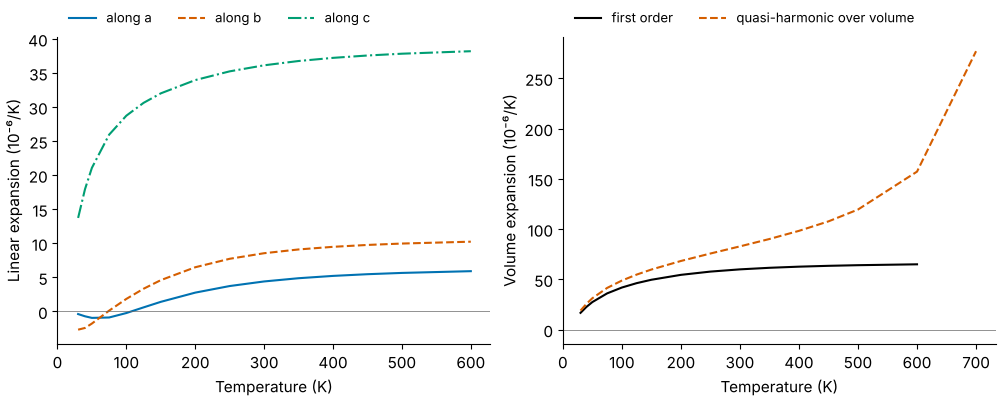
The coefficients of thermal expansion of S324, along the conventional cell's axes to first order (left) and of its volume (right). The first-order curves end before the strain from warming passes 1.7% in the mean or 3% in one direction. The quasi-harmonic curve ends where its least free energy leaves the volumes in the fit, or at 1,000 K.

#### The quasi-harmonic approximation over volume

At each of these volumes the cell's shape and the atoms were relaxed in the static potential, and the phonons were calculated again. Energies are in meV per atom, the static one being measured from the static minimum.

| Change (%) | Volume (Å³/atom) | Static energy | Static pressure (GPa) | Lowest mode (THz) | Mean (THz) | Phonons' free energy at 0 K | 300 K | 600 K | 900 K | In the fit |
| --- | --- | --- | --- | --- | --- | --- | --- | --- | --- | --- |
| −3.5 | 13.565 | 1.24 | 0.871 | 0.19 | 9.462 | 58.70 | 21.13 | −80.24 | −219.07 | yes |
| −2.0 | 13.776 | 0.37 | 0.449 | 0.18 | 9.412 | 58.39 | 20.50 | −81.36 | −220.72 | yes |
| −1.0 | 13.917 | 0.09 | 0.208 | 0.19 | 9.382 | 58.20 | 20.10 | −82.08 | −221.78 | yes |
| 0.0 | 14.057 | 0.00 | 0.000 | 0.19 | 9.355 | 58.03 | 19.71 | −82.79 | −222.82 | yes |
| 1.0 | 14.198 | 0.08 | −0.176 | 0.20 | 9.330 | 57.88 | 19.33 | −83.49 | −223.85 | yes |
| 2.0 | 14.338 | 0.30 | −0.320 | 0.18 | 9.307 | 57.74 | 18.97 | −84.17 | −224.86 | yes |
| 3.5 | 14.549 | 0.84 | −0.488 | 0.18 | 9.278 | 57.55 | 18.45 | −85.14 | −226.28 | yes |
| 5.0 | 14.760 | 1.56 | −0.610 | 0.19 | 9.252 | 57.40 | 17.97 | −86.06 | −227.65 | yes |
| 7.0 | 15.041 | 2.74 | −0.724 | 0.17 | 9.222 | 57.21 | 17.33 | −87.28 | −229.47 | yes |
| 9.5 | 15.393 | 4.43 | −0.810 | 0.16 | 9.190 | 57.01 | 16.56 | −88.78 | −231.71 | yes |

The static energy is fitted by a third-order Birch–Murnaghan curve, which gives the calculated pressures within 0.04 GPa, and the phonons' free energy by a parabola, which misses it at 300 K by at most 0.022 meV per atom. Their sum F is least at the equilibrium volume. There B = V·∂²F/∂V², α = (∂s/∂V)/B with s the entropy, and Cp = Cv + T·V·B·α².

| T (K) | Volume (Å³/atom) | B (GPa) | α volume (10⁻⁶/K) | The same to first order | Cp (J/(K mol of atoms)) |
| --- | --- | --- | --- | --- | --- |
| 0 | 14.2015 | 17.5 | 0.0 | 0.0 | 0.000 |
| 50 | 14.2116 | 17.2 | 31.2 | 27.4 | 4.879 |
| 75 | 14.2248 | 17.0 | 41.5 | 36.1 | 7.722 |
| 100 | 14.2408 | 16.6 | 48.8 | 41.9 | 10.172 |
| 125 | 14.2595 | 16.3 | 54.8 | 46.3 | 12.261 |
| 150 | 14.2801 | 15.9 | 59.8 | 49.6 | 14.037 |
| 200 | 14.3258 | 15.2 | 68.3 | 54.5 | 16.834 |
| 250 | 14.3774 | 14.3 | 75.7 | 57.8 | 18.854 |
| 300 | 14.4345 | 13.5 | 82.8 | 60.0 | 20.323 |
| 350 | 14.4971 | 12.6 | 90.2 | 61.5 | 21.411 |
| 400 | 14.5656 | 11.6 | 98.3 | 62.7 | 22.240 |
| 450 | 14.6406 | 10.6 | 107.7 | 63.5 | 22.895 |
| 500 | 14.7242 | 9.5 | 119.5 | 64.1 | 23.437 |
| 600 | 14.9256 | 7.1 | 157.2 | 65.0 | 24.378 |
| 700 | 15.2290 | 3.9 | 277.0 | none | 25.732 |

By 800 K the least free energy has left the volumes in the fit, and no value is given.

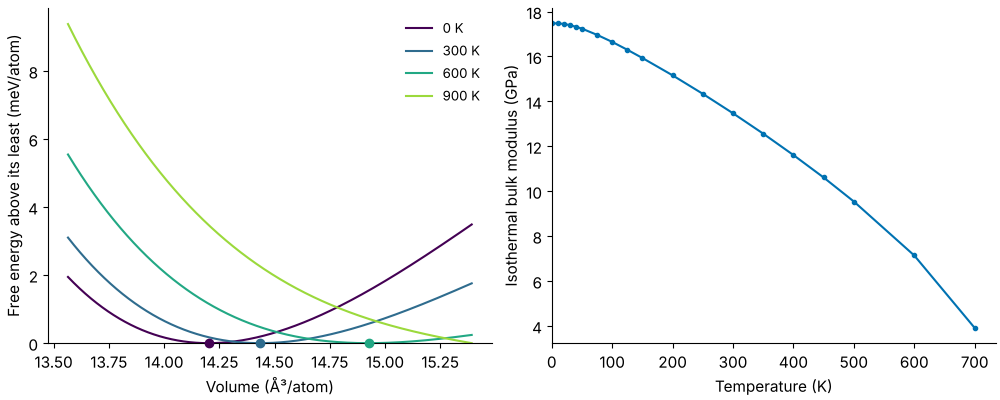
The fitted quasi-harmonic free energy of S324 against volume, each curve measured from its own lowest value, with a dot on each minimum that lies inside the range (left). The bulk modulus is the curvature at the minimum (right).

#### Error bars

The first-order calculation was repeated with a supercell of 1242 atoms, a mesh of 6×4×4 and strains of ±1.0%. Its lowest mode is 0.32 THz. At 300 K the two runs give the following.

| Run | α along a (10⁻⁶/K) | along b | along c | α volume | γ = αBV/Cv | Static B (GPa) | Cp (J/(K mol of atoms)) | Entropy (J/(K mol of atoms)) |
| --- | --- | --- | --- | --- | --- | --- | --- | --- |
| Main | 4.40 | 8.55 | 36.13 | 59.98 | 0.49 | 19.25 | 20.23 | 24.67 |
| Repeated | 4.46 | 9.10 | 35.39 | 59.80 | 0.49 | 19.31 | 20.23 | 24.67 |

The fit over volume was repeated without an outer volume.

| Fit | B (GPa) | α volume (10⁻⁶/K) |
| --- | --- | --- |
| All volumes | 13.47 | 82.84 |
| Without the smallest | 13.25 | 84.17 |
| Without the largest | 13.55 | 82.07 |

The potential was tested against r²SCAN+rVV10 (with 2 of the cell's spins up and 7 down, and U = 2.50 eV on Mn, 2.50 eV on Pd and 2.50 eV on V, from the calculation of U) in a cell of 54 atoms of S324, at rest and with every atom moved at random by about 0.06 Å along each axis, one way and then the opposite way. The part of the forces that changes sign is harmonic, and the part that keeps its sign is anharmonic.

| Part | DFT's rms force (eV/Å) | The potential's over DFT's, by least squares | Rms miss |
| --- | --- | --- | --- |
| Harmonic | 1.3601 | 0.93 | 11% |
| Anharmonic | 0.3829 | 0.98 | 12% |

Scaling each set of constants to match DFT gives a further row. The expansion goes as the cubic constants over the square of the harmonic ones, γ as their plain ratio, B as the harmonic ones, and the entropy as −1.5R times their logarithm.

| Value | Source | Arithmetic | Change |
| --- | --- | --- | --- |
| Volume expansion, first order (10⁻⁶/K) | supercell, mesh and strain | 59.80 − 59.98 | −0.18 |
| Volume expansion, first order (10⁻⁶/K) | the two theories | 82.84 − 59.98 | 22.86 |
| Volume expansion, first order (10⁻⁶/K) | the potential against DFT | 59.98 × (0.93²/0.98 − 1) | −7.04 |
| Volume expansion, quasi-harmonic over volume (10⁻⁶/K) | the two theories | 59.98 − 82.84 | −22.86 |
| Volume expansion, quasi-harmonic over volume (10⁻⁶/K) | the fit's range | 84.17 − 82.84 | 1.33 |
| Volume expansion, quasi-harmonic over volume (10⁻⁶/K) | the potential against DFT | 82.84 × (0.93²/0.98 − 1) | −9.73 |
| Grüneisen parameter, αBV/Cv | supercell, mesh and strain | 0.49 − 0.49 | 0.00 |
| Grüneisen parameter, αBV/Cv | the two theories | 22.86 × 0.0081, which is BV/Cv in 10⁶ K | 0.19 |
| Grüneisen parameter, αBV/Cv | the potential against DFT | 0.49 × (0.93/0.98 − 1) | −0.02 |
| Cp (J/(K mol of atoms)) | supercell, mesh and strain | 20.23 − 20.23 | 0.00 |
| Cp (J/(K mol of atoms)) | the expansion's bar | 2 × 23.92/59.98 × 0.18, which is Cp − Cv | 0.14 |
| Vibrational entropy (J/(K mol of atoms)) | supercell, mesh and strain | 24.67 − 24.67 | 0.00 |
| Vibrational entropy (J/(K mol of atoms)) | the potential against DFT | 1.5R × ln 0.93 | −0.91 |
| Static bulk modulus (GPa) | supercell, mesh and strain | 19.31 − 19.25 | 0.06 |
| Static bulk modulus (GPa) | the potential against DFT | 19.25 × (1/0.93 − 1) | 1.45 |
| Bulk modulus, quasi-harmonic over volume (GPa) | the fit's range | 13.25 − 13.47 | −0.22 |
| Bulk modulus, quasi-harmonic over volume (GPa) | the potential against DFT | 13.47 × (1/0.93 − 1) | 1.01 |

A value's bar is the root of the sum of the squares of its changes, and at least one in the last place that is printed.

### The polymorph's values

| At 300 K | Value | Error bar | The bar covers |
| --- | --- | --- | --- |
| Volume expansion, first order (10⁻⁶/K) | 60.0 | ±23.9 | supercell, mesh and strain; the two theories; the potential against DFT |
| Volume expansion, quasi-harmonic over volume (10⁻⁶/K) | 82.8 | ±24.9 | the two theories; the fit's range; the potential against DFT |
| Grüneisen parameter, αBV/Cv | 0.49 | ±0.19 | supercell, mesh and strain; the two theories; the potential against DFT |
| Cp (J/(K mol of atoms)) | 20.23 | ±0.14 | supercell, mesh and strain; the expansion's bar |
| Vibrational entropy (J/(K mol of atoms)) | 24.67 | ±0.91 | supercell, mesh and strain; the potential against DFT |
| Static bulk modulus (GPa) | 19.2 | ±1.5 | supercell, mesh and strain; the potential against DFT |
| Bulk modulus, quasi-harmonic over volume (GPa) | 13.5 | ±1.0 | the fit's range; the potential against DFT |
| Cp (J/(g K)) | 0.666 | ±0.005 | supercell, mesh and strain; the expansion's bar |
| Debye temperature of the hot limit, from the mean square frequency (K) | 699 | not calculated | nothing |

The linear expansion of S324 at 300 K, to first order and in 10⁻⁶/K, is:

| Run | Along a | Along b | Along c | Least principal value | Middle | Greatest |
| --- | --- | --- | --- | --- | --- | --- |
| Main | 4.4 | 8.5 | 36.1 | 2.9 | 9.3 | 47.7 |
| Repeated with other settings | 4.5 | 9.1 | 35.4 | 3.0 | 9.9 | 46.9 |

As a test, six supercells were drawn from the harmonic phonons' own distribution of displacements, with zero-point motion. This is the rms force that the harmonic constants miss in them, as a share of the whole, at the first of 100, 300 and 600 K where it passes 40%. The test's supercell is smaller than the phonons', and has harmonic constants of its own. A large share need not shift an element's mean frequency much.

| T (K) | All atoms of S324 | F | V | Mn | Pd |
| --- | --- | --- | --- | --- | --- |
| 600 | 49% | 53% | 46% | 34% | 37% |

No bar covers anharmonicity beyond the quasi-harmonic level or the functional's error. The test against DFT enters only as overall ratios of the forces in a fixed cell, and strains nothing, so the potential's error can be far over these bars, most of all in the bulk modulus. The potential has no spins, so magnetic order, its heat capacity and its coupling to the lattice are left out. In S324 49% of the rms force at 600 K isn't harmonic, so its values at that temperature and above are rough. No separate long-range electric term is added to the phonons, so the splitting of longitudinal from transverse optical modes is missing at Γ and rough near it. Values above room temperature assume that the phase survives.

## Thermal conductivity of the lattice of polymorph S324

The phonons here are calculated in the learned interatomic potential that was used for the structure search.

Phonons carry heat in two ways. Each mode travels as a particle until it is scattered, which gives κ = Σ c·v·v·τ/V from its heat capacity c, group velocity v and lifetime τ. Where branches lie closer together than their widths, heat also passes between them like a wave. That second part, the coherence, comes from the terms of the Green–Kubo formula that join two different branches at one wave vector, each weighted by a Lorentzian of their difference in frequency with the sum of their widths. It is negligible in simple crystals, but its share grows with temperature, and it can dominate in large or soft cells. Both need the modes' widths, and so the cubic part of the energy.

### Polymorph S324

The structure (54 atoms in the primitive cell) is at rest in the potential, and its harmonic constants come from a supercell of 2862 atoms.

#### How anharmonic it is

Six supercells were drawn at each temperature from the harmonic phonons' own distribution of displacements, with zero-point motion and without modes under 0.3 THz. The measure is the rms of the force that the harmonic constants miss, over the rms of the whole force. The test's supercell is smaller than the phonons', and has harmonic constants of its own. Perturbation theory is taken here to be rough where that passes 0.4.

| T (K) | All atoms | F | V | Mn | Pd |
| --- | --- | --- | --- | --- | --- |
| 100 | 0.220 | 0.225 | 0.217 | 0.197 | 0.219 |
| 300 | 0.353 | 0.383 | 0.323 | 0.275 | 0.281 |
| 600 | 0.492 | 0.534 | 0.458 | 0.340 | 0.372 |

#### Third-order force constants

Each atom of the primitive cell was moved by ±0.03 Å along each axis, together with each atom within 5.19 Å of it, in a supercell of 216 atoms. That took 83,016 supercells. From the force F on a third atom, Φ = −[F(+,+) − F(+,−) − F(−,+) + F(−,−)]/(4h²), where h is the step. The constants were kept for the 47,370 ordered sets of three atoms, the first in the primitive cell, that all lie within that range of one another. They should not depend on the order of the three, and averaging over the orders changed them by 0.32%. They should also sum to zero over any one atom, since moving the whole crystal costs nothing. The cut-off breaks that rule slightly, and restoring it changed them by 1.21%.

#### Widths

A mode decays into two others, or merges with one, at a rate given by the golden rule, and its width is that rate over 2π. The sum runs over a mesh of 80 wave vectors, of which 42 are distinct, with tetrahedra for the conservation of energy. Natural isotopes add a width that doesn't depend on temperature. Widths here are full widths in THz, and a lifetime is τ = 1/(2π × width). These are the optical modes at Γ. The rule fails for a mode that is wider than its frequency, and overstates the isotopes' width in a flat branch. No separate long-range electric term is added to the phonons, so the splitting of longitudinal from transverse optical modes is missing at Γ and rough near it.

| Mode | THz | Width at 100 K | 300 K | 600 K | From isotopes | Lifetime at 300 K (ps) |
| --- | --- | --- | --- | --- | --- | --- |
| 4 | 1.06 | 0.0243 | 0.0820 | 0.1663 | 0.0000 | 1.94 |
| 5 | 1.08 | 0.0163 | 0.0566 | 0.1153 | 0.0001 | 2.81 |
| 6 | 1.17 | 0.0154 | 0.0541 | 0.1103 | 0.0000 | 2.94 |
| 7 | 1.18 | 0.0159 | 0.0555 | 0.1134 | 0.0000 | 2.87 |
| 8 | 1.35 | 0.0377 | 0.1309 | 0.2662 | 0.0000 | 1.22 |
| 9 | 1.79 | 0.0188 | 0.0655 | 0.1336 | 0.0000 | 2.43 |
| 10 | 1.81 | 0.0175 | 0.0615 | 0.1256 | 0.0000 | 2.59 |
| 11 | 1.92 | 0.0150 | 0.0529 | 0.1083 | 0.0000 | 3.01 |
| 12 | 1.98 | 0.0172 | 0.0606 | 0.1243 | 0.0000 | 2.63 |
| 13 | 2.06 | 0.0108 | 0.0398 | 0.0823 | 0.0002 | 3.97 |
| 14 | 2.08 | 0.0137 | 0.0483 | 0.0992 | 0.0001 | 3.29 |
| 15 | 2.14 | 0.0243 | 0.0819 | 0.1665 | 0.0000 | 1.94 |
| 16 | 2.17 | 0.0219 | 0.0735 | 0.1491 | 0.0000 | 2.16 |
| 17 | 2.25 | 0.0195 | 0.0687 | 0.1407 | 0.0000 | 2.32 |
| 18 | 2.30 | 0.0238 | 0.0838 | 0.1713 | 0.0000 | 1.90 |
| 19 | 2.32 | 0.0210 | 0.0735 | 0.1503 | 0.0001 | 2.16 |
| 20 | 2.38 | 0.0193 | 0.0661 | 0.1352 | 0.0001 | 2.40 |
| 21 | 2.63 | 0.0267 | 0.0920 | 0.1879 | 0.0003 | 1.72 |
| 22 | 2.63 | 0.0264 | 0.0926 | 0.1893 | 0.0003 | 1.71 |
| 23 | 2.66 | 0.0283 | 0.0968 | 0.1976 | 0.0001 | 1.64 |
| 24 | 2.68 | 0.0297 | 0.1048 | 0.2149 | 0.0002 | 1.52 |
| 25 | 2.74 | 0.0352 | 0.1206 | 0.2470 | 0.0002 | 1.32 |
| 26 | 2.77 | 0.0284 | 0.0992 | 0.2027 | 0.0001 | 1.60 |
| 27 | 3.17 | 0.0367 | 0.1583 | 0.3346 | 0.0003 | 1.00 |
| 28 | 3.21 | 0.0651 | 0.2245 | 0.4588 | 0.0000 | 0.709 |
| 29 | 3.37 | 0.0333 | 0.1287 | 0.2684 | 0.0002 | 1.24 |
| 30 | 3.41 | 0.0516 | 0.1866 | 0.3854 | 0.0000 | 0.853 |
| 31 | 3.42 | 0.0276 | 0.1127 | 0.2364 | 0.0001 | 1.41 |
| 32 | 3.51 | 0.0627 | 0.2357 | 0.4885 | 0.0000 | 0.675 |
| 33 | 3.53 | 0.0434 | 0.1840 | 0.3885 | 0.0003 | 0.863 |
| 34 | 3.62 | 0.0414 | 0.1752 | 0.3689 | 0.0002 | 0.907 |
| 35 | 3.63 | 0.0741 | 0.2601 | 0.5337 | 0.0000 | 0.612 |
| 36 | 3.71 | 0.0410 | 0.1894 | 0.4035 | 0.0001 | 0.840 |
| 37 | 3.81 | 0.0480 | 0.2096 | 0.4441 | 0.0000 | 0.759 |
| 38 | 3.82 | 0.0590 | 0.2419 | 0.5064 | 0.0000 | 0.658 |
| 39 | 3.85 | 0.0425 | 0.1767 | 0.3756 | 0.0005 | 0.898 |
| 40 | 3.86 | 0.0405 | 0.1646 | 0.3456 | 0.0007 | 0.963 |
| 41 | 3.99 | 0.0517 | 0.2051 | 0.4294 | 0.0002 | 0.775 |
| 42 | 4.08 | 0.0351 | 0.1466 | 0.3095 | 0.0004 | 1.08 |
| 43 | 4.22 | 0.0539 | 0.1898 | 0.3910 | 0.0004 | 0.837 |
| 44 | 4.24 | 0.0541 | 0.1990 | 0.4137 | 0.0000 | 0.800 |
| 45 | 4.31 | 0.0353 | 0.1338 | 0.2789 | 0.0007 | 1.18 |
| 46 | 4.32 | 0.0690 | 0.2433 | 0.5038 | 0.0000 | 0.654 |
| 47 | 4.38 | 0.0599 | 0.2380 | 0.5004 | 0.0000 | 0.668 |
| 48 | 4.41 | 0.0534 | 0.2010 | 0.4200 | 0.0003 | 0.791 |
| 49 | 4.50 | 0.0560 | 0.2019 | 0.4196 | 0.0001 | 0.788 |
| 50 | 4.55 | 0.0506 | 0.1882 | 0.3927 | 0.0001 | 0.845 |
| 51 | 4.58 | 0.0469 | 0.1704 | 0.3550 | 0.0002 | 0.933 |
| 52 | 4.81 | 0.0505 | 0.1986 | 0.4199 | 0.0003 | 0.800 |
| 53 | 4.81 | 0.0843 | 0.2765 | 0.5639 | 0.0000 | 0.576 |
| 54 | 4.95 | 0.0598 | 0.2082 | 0.4293 | 0.0002 | 0.763 |
| 55 | 5.16 | 0.0501 | 0.1862 | 0.3871 | 0.0006 | 0.852 |
| 56 | 5.41 | 0.0768 | 0.2706 | 0.5615 | 0.0000 | 0.588 |
| 57 | 5.54 | 0.0679 | 0.2539 | 0.5289 | 0.0001 | 0.626 |
| 58 | 5.62 | 0.0976 | 0.3456 | 0.7146 | 0.0004 | 0.460 |
| 59 | 5.84 | 0.0639 | 0.2255 | 0.4666 | 0.0003 | 0.705 |
| 60 | 5.95 | 0.0715 | 0.2669 | 0.5555 | 0.0004 | 0.595 |
| 61 | 6.03 | 0.0611 | 0.2278 | 0.4743 | 0.0006 | 0.697 |
| 62 | 6.20 | 0.0597 | 0.2200 | 0.4593 | 0.0003 | 0.723 |
| 63 | 6.23 | 0.0655 | 0.2352 | 0.4889 | 0.0004 | 0.676 |
| 64 | 6.29 | 0.0635 | 0.2417 | 0.5051 | 0.0002 | 0.658 |
| 65 | 6.34 | 0.0572 | 0.2141 | 0.4481 | 0.0003 | 0.742 |
| 66 | 6.37 | 0.0736 | 0.2624 | 0.5449 | 0.0002 | 0.606 |
| 67 | 6.40 | 0.0589 | 0.2294 | 0.4834 | 0.0023 | 0.687 |
| 68 | 6.48 | 0.1089 | 0.4696 | 0.9883 | 0.0005 | 0.339 |
| 69 | 6.51 | 0.1116 | 0.4832 | 1.0205 | 0.0000 | 0.329 |
| 70 | 6.61 | 0.1025 | 0.4203 | 0.8824 | 0.0002 | 0.378 |
| 71 | 6.72 | 0.0757 | 0.2687 | 0.5558 | 0.0001 | 0.592 |
| 72 | 6.83 | 0.1089 | 0.4840 | 1.0300 | 0.0001 | 0.329 |
| 73 | 6.89 | 0.0831 | 0.2976 | 0.6188 | 0.0000 | 0.535 |
| 74 | 7.01 | 0.0697 | 0.2810 | 0.5916 | 0.0002 | 0.566 |
| 75 | 7.20 | 0.0788 | 0.3122 | 0.6593 | 0.0001 | 0.510 |
| 76 | 7.22 | 0.0955 | 0.4054 | 0.8615 | 0.0001 | 0.393 |
| 77 | 7.34 | 0.0872 | 0.2851 | 0.5891 | 0.0000 | 0.558 |
| 78 | 7.39 | 0.0684 | 0.2569 | 0.5361 | 0.0000 | 0.620 |
| 79 | 7.48 | 0.0646 | 0.2142 | 0.4415 | 0.0000 | 0.743 |
| 80 | 7.69 | 0.0774 | 0.2568 | 0.5297 | 0.0002 | 0.619 |
| 81 | 7.71 | 0.1280 | 0.3846 | 0.7815 | 0.0000 | 0.414 |
| 82 | 7.91 | 0.1389 | 0.4524 | 0.9377 | 0.0000 | 0.352 |
| 83 | 7.99 | 0.0891 | 0.2829 | 0.5841 | 0.0000 | 0.563 |
| 84 | 8.02 | 0.0985 | 0.3284 | 0.6744 | 0.0001 | 0.484 |
| 85 | 8.70 | 0.0568 | 0.1853 | 0.3840 | 0.0003 | 0.858 |
| 86 | 8.78 | 0.0815 | 0.2501 | 0.5114 | 0.0000 | 0.636 |
| 87 | 9.21 | 0.0768 | 0.2196 | 0.4435 | 0.0000 | 0.725 |
| 88 | 9.24 | 0.0823 | 0.2140 | 0.4243 | 0.0000 | 0.744 |
| 89 | 9.34 | 0.0658 | 0.1852 | 0.3735 | 0.0000 | 0.859 |
| 90 | 9.35 | 0.0874 | 0.2428 | 0.4891 | 0.0001 | 0.655 |
| 91 | 9.37 | 0.0617 | 0.1727 | 0.3488 | 0.0000 | 0.921 |
| 92 | 9.44 | 0.0629 | 0.1762 | 0.3555 | 0.0001 | 0.903 |
| 93 | 9.64 | 0.0507 | 0.1461 | 0.2974 | 0.0000 | 1.09 |
| 94 | 9.70 | 0.1016 | 0.2912 | 0.5915 | 0.0000 | 0.546 |
| 95 | 9.74 | 0.1642 | 0.4754 | 0.9751 | 0.0037 | 0.332 |
| 96 | 9.89 | 0.1307 | 0.3927 | 0.8134 | 0.0041 | 0.401 |
| 97 | 10.01 | 0.1604 | 0.4453 | 0.9069 | 0.0000 | 0.357 |
| 98 | 10.10 | 0.1656 | 0.4802 | 0.9884 | 0.0000 | 0.331 |
| 99 | 10.15 | 0.1348 | 0.3645 | 0.7355 | 0.0000 | 0.437 |
| 100 | 10.20 | 0.2301 | 0.5511 | 1.0817 | 0.0000 | 0.289 |
| 101 | 10.22 | 0.1754 | 0.4580 | 0.9146 | 0.0000 | 0.347 |
| 102 | 10.25 | 0.1866 | 0.4547 | 0.8975 | 0.0000 | 0.350 |
| 103 | 10.33 | 0.3071 | 0.7437 | 1.4620 | 0.0000 | 0.214 |
| 104 | 10.39 | 0.2233 | 0.6009 | 1.2221 | 0.0003 | 0.265 |
| 105 | 10.42 | 0.1614 | 0.4421 | 0.8895 | 0.0001 | 0.360 |
| 106 | 10.44 | 0.1998 | 0.5379 | 1.0930 | 0.0002 | 0.296 |
| 107 | 10.46 | 0.2511 | 0.6334 | 1.2553 | 0.0000 | 0.251 |
| 108 | 10.58 | 0.3634 | 0.8609 | 1.6863 | 0.0001 | 0.185 |
| 109 | 10.60 | 0.1978 | 0.5082 | 1.0116 | 0.0000 | 0.313 |
| 110 | 10.68 | 0.4335 | 1.0171 | 1.9863 | 0.0000 | 0.156 |
| 111 | 10.71 | 0.1655 | 0.4431 | 0.8895 | 0.0007 | 0.359 |
| 112 | 10.73 | 0.5235 | 1.2024 | 2.3378 | 0.0002 | 0.132 |
| 113 | 10.79 | 0.2057 | 0.5330 | 1.0641 | 0.0007 | 0.298 |
| 114 | 10.83 | 0.3382 | 0.8177 | 1.6097 | 0.0014 | 0.194 |
| 115 | 11.58 | 0.2052 | 0.5553 | 1.1194 | 0.0004 | 0.286 |
| 116 | 11.76 | 0.2293 | 0.6229 | 1.2503 | 0.0008 | 0.255 |
| 117 | 11.89 | 0.1997 | 0.5564 | 1.1237 | 0.0021 | 0.285 |
| 118 | 12.13 | 0.1685 | 0.4330 | 0.8639 | 0.0001 | 0.367 |
| 119 | 12.17 | 0.2336 | 0.5844 | 1.1582 | 0.0007 | 0.272 |
| 120 | 12.93 | 0.1772 | 0.4652 | 0.9289 | 0.0002 | 0.342 |
| 121 | 13.84 | 0.2178 | 0.5914 | 1.1935 | 0.0000 | 0.269 |
| 122 | 14.05 | 0.1967 | 0.5237 | 1.0506 | 0.0000 | 0.304 |
| 123 | 14.94 | 0.2557 | 0.5793 | 1.1255 | 0.0000 | 0.275 |
| 124 | 14.95 | 0.3079 | 0.6796 | 1.3149 | 0.0000 | 0.234 |
| 125 | 15.00 | 0.2020 | 0.4576 | 0.8867 | 0.0000 | 0.348 |
| 126 | 15.19 | 0.2525 | 0.5570 | 1.0778 | 0.0000 | 0.286 |
| 127 | 15.81 | 0.2805 | 0.5777 | 1.0976 | 0.0000 | 0.276 |
| 128 | 15.83 | 0.1416 | 0.3224 | 0.6292 | 0.0000 | 0.494 |
| 129 | 16.13 | 0.1703 | 0.3685 | 0.7103 | 0.0007 | 0.431 |
| 130 | 16.23 | 0.2083 | 0.4376 | 0.8378 | 0.0005 | 0.363 |
| 131 | 16.58 | 0.2368 | 0.5007 | 0.9646 | 0.0000 | 0.318 |
| 132 | 16.59 | 0.2244 | 0.4516 | 0.8556 | 0.0000 | 0.352 |
| 133 | 16.73 | 0.1773 | 0.3798 | 0.7300 | 0.0000 | 0.419 |
| 134 | 16.99 | 0.1971 | 0.3994 | 0.7615 | 0.0004 | 0.398 |
| 135 | 17.16 | 0.3812 | 0.6843 | 1.2645 | 0.0004 | 0.232 |
| 136 | 17.17 | 0.3456 | 0.6363 | 1.1820 | 0.0000 | 0.250 |
| 137 | 17.32 | 0.2731 | 0.5164 | 0.9648 | 0.0000 | 0.308 |
| 138 | 17.33 | 0.1095 | 0.2667 | 0.5249 | 0.0001 | 0.597 |
| 139 | 17.45 | 0.2374 | 0.4369 | 0.8117 | 0.0000 | 0.364 |
| 140 | 17.48 | 0.1194 | 0.2248 | 0.4189 | 0.0318 | 0.620 |
| 141 | 17.69 | 0.2040 | 0.3956 | 0.7421 | 0.0000 | 0.402 |
| 142 | 17.75 | 0.1218 | 0.2738 | 0.5265 | 0.0001 | 0.581 |
| 143 | 18.22 | 0.2033 | 0.3878 | 0.7246 | 0.0002 | 0.410 |
| 144 | 18.28 | 0.1838 | 0.3523 | 0.6571 | 0.0000 | 0.452 |
| 145 | 18.32 | 0.2357 | 0.4329 | 0.8006 | 0.0000 | 0.368 |
| 146 | 18.34 | 0.1382 | 0.2653 | 0.4957 | 0.0000 | 0.600 |
| 147 | 18.87 | 0.1569 | 0.3199 | 0.6051 | 0.0000 | 0.498 |
| 148 | 19.09 | 0.2068 | 0.4006 | 0.7477 | 0.0000 | 0.397 |
| 149 | 19.54 | 0.1622 | 0.3251 | 0.6103 | 0.0000 | 0.489 |
| 150 | 19.74 | 0.1838 | 0.3596 | 0.6716 | 0.0000 | 0.443 |
| 151 | 20.64 | 0.2134 | 0.3589 | 0.6451 | 0.0000 | 0.443 |
| 152 | 20.70 | 0.1888 | 0.3194 | 0.5749 | 0.0000 | 0.498 |
| 153 | 20.78 | 0.2023 | 0.3502 | 0.6336 | 0.0000 | 0.454 |
| 154 | 20.80 | 0.1538 | 0.2681 | 0.4859 | 0.0000 | 0.594 |
| 155 | 20.83 | 0.1614 | 0.2796 | 0.5065 | 0.0000 | 0.569 |
| 156 | 20.93 | 0.1631 | 0.2934 | 0.5357 | 0.0000 | 0.542 |
| 157 | 23.13 | 0.0882 | 0.1571 | 0.2841 | 0.0000 | 1.01 |
| 158 | 23.65 | 0.0509 | 0.0838 | 0.1481 | 0.0001 | 1.90 |
| 159 | 24.20 | 0.0586 | 0.0976 | 0.1728 | 0.0001 | 1.63 |
| 160 | 24.25 | 0.0877 | 0.1465 | 0.2595 | 0.0001 | 1.09 |
| 161 | 24.59 | 0.0311 | 0.0516 | 0.0911 | 0.0001 | 3.08 |
| 162 | 24.60 | 0.0384 | 0.0638 | 0.1128 | 0.0000 | 2.49 |

Over the whole mesh at 300 K, with the branches numbered by frequency and the means weighted by heat capacity:

| Branch | Mean THz | Heat capacity (kJ/(m³ K)) | Mean speed (km/s) | Mean width (THz) | Particle conductivity (mW/(m K)) |
| --- | --- | --- | --- | --- | --- |
| 1 | 0.86 | 17.9 | 1.074 | 0.0285 | 75.4 |
| 2 | 0.95 | 17.9 | 1.061 | 0.0324 | 82.2 |
| 3 | 1.05 | 17.9 | 0.872 | 0.0402 | 37.4 |
| 4 | 1.16 | 18.1 | 0.950 | 0.0405 | 47.8 |
| 5 | 1.24 | 18.1 | 1.067 | 0.0427 | 45.9 |
| 6 | 1.34 | 18.1 | 0.823 | 0.0478 | 17.4 |
| 7 | 1.44 | 18.1 | 1.162 | 0.0493 | 60.0 |
| 8 | 1.53 | 18.1 | 0.817 | 0.0633 | 15.5 |
| 9 | 1.64 | 18.1 | 0.638 | 0.0611 | 9.5 |
| 10 | 1.73 | 18.1 | 0.616 | 0.0647 | 8.8 |
| 11 | 1.83 | 18.1 | 0.503 | 0.0622 | 5.0 |
| 12 | 1.91 | 18.0 | 0.434 | 0.0684 | 3.7 |
| 13 | 2.01 | 18.0 | 0.470 | 0.0702 | 3.9 |
| 14 | 2.06 | 18.0 | 0.389 | 0.0734 | 2.8 |
| 15 | 2.13 | 18.0 | 0.351 | 0.0783 | 2.0 |
| 16 | 2.18 | 18.0 | 0.415 | 0.0768 | 2.8 |
| 17 | 2.25 | 18.0 | 0.425 | 0.0804 | 2.7 |
| 18 | 2.31 | 18.0 | 0.427 | 0.0824 | 2.7 |
| 19 | 2.37 | 18.0 | 0.466 | 0.0874 | 3.2 |
| 20 | 2.44 | 18.0 | 0.470 | 0.0887 | 3.2 |
| 21 | 2.50 | 17.9 | 0.545 | 0.0925 | 4.1 |
| 22 | 2.58 | 17.9 | 0.469 | 0.0981 | 2.7 |
| 23 | 2.64 | 17.9 | 0.430 | 0.1029 | 2.2 |
| 24 | 2.71 | 17.9 | 0.377 | 0.1069 | 2.1 |
| 25 | 2.81 | 17.9 | 0.531 | 0.1100 | 3.2 |
| 26 | 2.92 | 17.9 | 0.593 | 0.1131 | 4.1 |
| 27 | 3.05 | 17.8 | 0.528 | 0.1257 | 2.7 |
| 28 | 3.16 | 17.8 | 0.431 | 0.1491 | 1.6 |
| 29 | 3.23 | 17.8 | 0.436 | 0.1543 | 1.8 |
| 30 | 3.32 | 17.8 | 0.286 | 0.1589 | 0.6 |
| 31 | 3.41 | 17.7 | 0.312 | 0.1689 | 0.7 |
| 32 | 3.49 | 17.7 | 0.357 | 0.1800 | 0.9 |
| 33 | 3.55 | 17.7 | 0.305 | 0.1756 | 0.7 |
| 34 | 3.61 | 17.7 | 0.273 | 0.1765 | 0.6 |
| 35 | 3.66 | 17.7 | 0.288 | 0.1907 | 0.5 |
| 36 | 3.72 | 17.7 | 0.311 | 0.1924 | 0.6 |
| 37 | 3.79 | 17.6 | 0.345 | 0.1914 | 0.8 |
| 38 | 3.84 | 17.6 | 0.318 | 0.1870 | 0.7 |
| 39 | 3.90 | 17.6 | 0.310 | 0.1795 | 0.7 |
| 40 | 3.94 | 17.6 | 0.357 | 0.1813 | 0.8 |
| 41 | 4.00 | 17.6 | 0.310 | 0.1825 | 0.7 |
| 42 | 4.04 | 17.6 | 0.323 | 0.1766 | 0.7 |
| 43 | 4.10 | 17.6 | 0.430 | 0.1844 | 1.1 |
| 44 | 4.20 | 17.5 | 0.358 | 0.1955 | 0.8 |
| 45 | 4.26 | 17.5 | 0.394 | 0.2013 | 0.9 |
| 46 | 4.32 | 17.5 | 0.344 | 0.1955 | 0.7 |
| 47 | 4.38 | 17.5 | 0.299 | 0.1957 | 0.5 |
| 48 | 4.44 | 17.4 | 0.409 | 0.1971 | 1.1 |
| 49 | 4.51 | 17.4 | 0.405 | 0.2033 | 1.0 |
| 50 | 4.60 | 17.4 | 0.539 | 0.2167 | 1.5 |
| 51 | 4.70 | 17.4 | 0.596 | 0.2173 | 1.9 |
| 52 | 4.84 | 17.3 | 0.478 | 0.2131 | 1.2 |
| 53 | 4.91 | 17.3 | 0.420 | 0.2140 | 0.9 |
| 54 | 5.03 | 17.2 | 0.586 | 0.2205 | 2.0 |
| 55 | 5.15 | 17.2 | 0.644 | 0.2151 | 2.2 |
| 56 | 5.36 | 17.1 | 0.713 | 0.2608 | 2.5 |
| 57 | 5.48 | 17.1 | 0.476 | 0.2603 | 1.0 |
| 58 | 5.64 | 17.0 | 0.400 | 0.2485 | 0.7 |
| 59 | 5.78 | 16.9 | 0.454 | 0.2363 | 0.9 |
| 60 | 5.90 | 16.9 | 0.474 | 0.2372 | 1.0 |
| 61 | 6.00 | 16.9 | 0.374 | 0.2350 | 0.8 |
| 62 | 6.07 | 16.8 | 0.351 | 0.2380 | 0.6 |
| 63 | 6.16 | 16.8 | 0.337 | 0.2597 | 0.5 |
| 64 | 6.25 | 16.7 | 0.264 | 0.2538 | 0.3 |
| 65 | 6.34 | 16.7 | 0.283 | 0.2651 | 0.3 |
| 66 | 6.39 | 16.7 | 0.266 | 0.2760 | 0.3 |
| 67 | 6.46 | 16.7 | 0.294 | 0.2842 | 0.4 |
| 68 | 6.53 | 16.6 | 0.309 | 0.3294 | 0.3 |
| 69 | 6.62 | 16.6 | 0.404 | 0.3695 | 0.5 |
| 70 | 6.72 | 16.5 | 0.313 | 0.3818 | 0.3 |
| 71 | 6.81 | 16.5 | 0.343 | 0.4198 | 0.4 |
| 72 | 6.87 | 16.5 | 0.344 | 0.4470 | 0.3 |
| 73 | 6.95 | 16.4 | 0.371 | 0.4238 | 0.4 |
| 74 | 7.05 | 16.4 | 0.366 | 0.4039 | 0.4 |
| 75 | 7.13 | 16.3 | 0.272 | 0.3722 | 0.3 |
| 76 | 7.21 | 16.3 | 0.387 | 0.3454 | 0.5 |
| 77 | 7.35 | 16.2 | 0.258 | 0.3028 | 0.3 |
| 78 | 7.48 | 16.2 | 0.440 | 0.2781 | 0.9 |
| 79 | 7.63 | 16.1 | 0.653 | 0.2741 | 1.7 |
| 80 | 7.77 | 16.0 | 0.469 | 0.2884 | 0.9 |
| 81 | 7.88 | 16.0 | 0.432 | 0.3470 | 0.7 |
| 82 | 8.07 | 15.9 | 1.057 | 0.3325 | 4.7 |
| 83 | 8.19 | 15.8 | 0.996 | 0.3374 | 2.9 |
| 84 | 8.36 | 15.7 | 0.721 | 0.3434 | 1.7 |
| 85 | 8.67 | 15.5 | 0.473 | 0.2598 | 0.9 |
| 86 | 8.89 | 15.4 | 0.887 | 0.3056 | 2.6 |
| 87 | 9.14 | 15.3 | 0.218 | 0.2382 | 0.2 |
| 88 | 9.22 | 15.2 | 0.269 | 0.2192 | 0.4 |
| 89 | 9.28 | 15.2 | 0.330 | 0.2145 | 0.6 |
| 90 | 9.31 | 15.2 | 0.235 | 0.2005 | 0.4 |
| 91 | 9.37 | 15.1 | 0.320 | 0.1924 | 0.6 |
| 92 | 9.44 | 15.1 | 0.306 | 0.1982 | 0.4 |
| 93 | 9.53 | 15.0 | 0.325 | 0.2210 | 0.5 |
| 94 | 9.60 | 15.0 | 0.299 | 0.2307 | 0.4 |
| 95 | 9.68 | 15.0 | 0.316 | 0.2965 | 0.4 |
| 96 | 9.85 | 14.8 | 0.289 | 0.3579 | 0.2 |
| 97 | 9.96 | 14.8 | 0.303 | 0.3541 | 0.3 |
| 98 | 10.04 | 14.7 | 0.418 | 0.3970 | 0.5 |
| 99 | 10.12 | 14.7 | 0.306 | 0.4483 | 0.2 |
| 100 | 10.17 | 14.7 | 0.195 | 0.5192 | 0.1 |
| 101 | 10.22 | 14.6 | 0.198 | 0.5285 | 0.1 |
| 102 | 10.26 | 14.6 | 0.188 | 0.5983 | 0.1 |
| 103 | 10.30 | 14.6 | 0.183 | 0.6332 | 0.1 |
| 104 | 10.34 | 14.6 | 0.226 | 0.5804 | 0.1 |
| 105 | 10.40 | 14.5 | 0.169 | 0.5761 | 0.1 |
| 106 | 10.45 | 14.5 | 0.273 | 0.5145 | 0.2 |
| 107 | 10.51 | 14.4 | 0.173 | 0.5605 | 0.1 |
| 108 | 10.55 | 14.4 | 0.223 | 0.6672 | 0.1 |
| 109 | 10.61 | 14.4 | 0.258 | 0.6886 | 0.1 |
| 110 | 10.66 | 14.4 | 0.287 | 0.7914 | 0.1 |
| 111 | 10.72 | 14.3 | 0.307 | 0.8632 | 0.2 |
| 112 | 10.78 | 14.3 | 0.285 | 0.8390 | 0.2 |
| 113 | 10.85 | 14.2 | 0.351 | 0.8571 | 0.3 |
| 114 | 10.96 | 14.2 | 0.873 | 0.6041 | 1.4 |
| 115 | 11.23 | 14.0 | 1.140 | 0.5279 | 2.4 |
| 116 | 11.56 | 13.8 | 1.517 | 0.5559 | 3.6 |
| 117 | 11.84 | 13.6 | 1.005 | 0.5391 | 1.6 |
| 118 | 12.13 | 13.4 | 0.998 | 0.5140 | 1.8 |
| 119 | 12.40 | 13.2 | 1.073 | 0.4855 | 2.2 |
| 120 | 12.87 | 12.9 | 0.390 | 0.4408 | 0.3 |
| 121 | 13.76 | 12.3 | 0.323 | 0.5895 | 0.1 |
| 122 | 14.04 | 12.1 | 0.153 | 0.5256 | 0.0 |
| 123 | 14.89 | 11.6 | 0.231 | 0.5493 | 0.1 |
| 124 | 15.01 | 11.5 | 0.157 | 0.6662 | 0.0 |
| 125 | 15.06 | 11.5 | 0.209 | 0.5435 | 0.1 |
| 126 | 15.27 | 11.3 | 0.265 | 0.5655 | 0.1 |
| 127 | 15.72 | 11.0 | 0.305 | 0.4815 | 0.1 |
| 128 | 15.93 | 10.9 | 0.562 | 0.3608 | 0.6 |
| 129 | 16.18 | 10.7 | 0.397 | 0.3846 | 0.3 |
| 130 | 16.29 | 10.6 | 0.548 | 0.3985 | 0.6 |
| 131 | 16.55 | 10.5 | 0.568 | 0.5294 | 0.4 |
| 132 | 16.72 | 10.3 | 0.456 | 0.4929 | 0.3 |
| 133 | 16.82 | 10.3 | 0.408 | 0.5027 | 0.3 |
| 134 | 16.93 | 10.2 | 0.499 | 0.5322 | 0.4 |
| 135 | 17.09 | 10.1 | 0.431 | 0.5516 | 0.3 |
| 136 | 17.17 | 10.0 | 0.432 | 0.5173 | 0.3 |
| 137 | 17.27 | 10.0 | 0.441 | 0.5246 | 0.3 |
| 138 | 17.38 | 9.9 | 0.449 | 0.4643 | 0.3 |
| 139 | 17.48 | 9.8 | 0.437 | 0.3924 | 0.3 |
| 140 | 17.58 | 9.8 | 0.694 | 0.3221 | 1.0 |
| 141 | 17.72 | 9.7 | 0.855 | 0.3145 | 1.7 |
| 142 | 17.90 | 9.6 | 0.777 | 0.3272 | 1.4 |
| 143 | 18.09 | 9.5 | 0.617 | 0.3239 | 0.8 |
| 144 | 18.29 | 9.3 | 0.796 | 0.3885 | 1.2 |
| 145 | 18.45 | 9.2 | 0.908 | 0.3969 | 1.4 |
| 146 | 18.67 | 9.1 | 1.052 | 0.4564 | 1.7 |
| 147 | 19.02 | 8.9 | 1.493 | 0.3883 | 3.6 |
| 148 | 19.29 | 8.7 | 1.453 | 0.3736 | 3.5 |
| 149 | 19.54 | 8.5 | 1.148 | 0.3383 | 2.1 |
| 150 | 19.95 | 8.3 | 1.316 | 0.3104 | 3.1 |
| 151 | 20.65 | 7.9 | 0.036 | 0.3649 | 0.0 |
| 152 | 20.71 | 7.8 | 0.093 | 0.3241 | 0.0 |
| 153 | 20.74 | 7.8 | 0.141 | 0.3258 | 0.0 |
| 154 | 20.80 | 7.8 | 0.130 | 0.2899 | 0.0 |
| 155 | 20.83 | 7.8 | 0.166 | 0.2727 | 0.1 |
| 156 | 20.93 | 7.7 | 0.272 | 0.3005 | 0.1 |
| 157 | 23.35 | 6.4 | 1.689 | 0.1556 | 7.8 |
| 158 | 23.71 | 6.2 | 1.185 | 0.1021 | 5.8 |
| 159 | 24.03 | 6.0 | 1.828 | 0.1124 | 10.8 |
| 160 | 24.27 | 5.9 | 1.698 | 0.0858 | 14.6 |
| 161 | 24.53 | 5.8 | 0.773 | 0.0945 | 3.4 |
| 162 | 24.77 | 5.6 | 0.931 | 0.0696 | 4.8 |

The heat capacity comes to 2.37 MJ/(m³ K), and the last column to 0.605 W/(m K). The mean mode moves at 0.49 km/s and has a width of 0.29 THz, against a mean spacing between branches of 24.96/162 = 0.15 THz. Weighted by the particle conductivity, the median speed is 1.62 km/s, the median lifetime 3.9 ps and the median mean free path 5.2 nm.

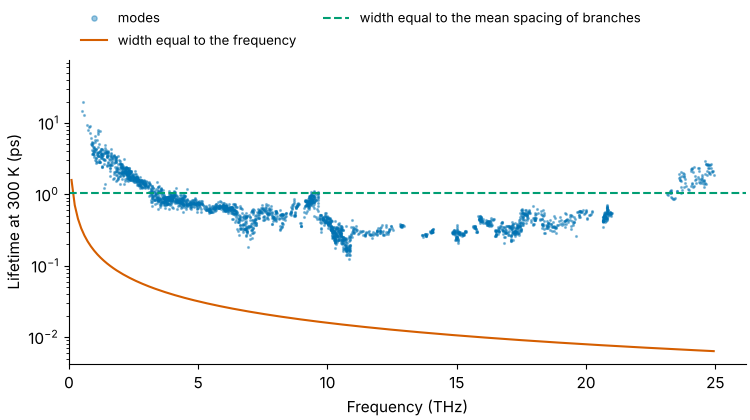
The lifetimes at 300 K of 2,500 modes of S324, picked at random from the mesh's distinct wave vectors. Modes below the dashed line overlap their neighbours, as do some above it where branches crowd. Below the solid line a mode would hardly oscillate, and none of those drawn lies there.

#### The conductivity

Conductivities are in W/(m K). x, y and z are the Cartesian axes in which the conventional cell's unit vectors are a = (1.000, 0.002, 0.002), b = (0.002, 1.000, −0.005), c = (0.331, 0.467, 0.820).

| T (K) | xx | yy | zz | yz | xz | xy | Mean as particles | Mean between branches | Mean in total | Width ÷ frequency, capped at 100%, mean by heat capacity |
| --- | --- | --- | --- | --- | --- | --- | --- | --- | --- | --- |
| 50 | 4.833 | 5.736 | 1.443 | 0.160 | −0.114 | −0.216 | 3.933 | 0.071 | 4.004 | 0.5% |
| 100 | 2.228 | 2.700 | 0.735 | 0.094 | −0.063 | −0.101 | 1.686 | 0.202 | 1.888 | 1.2% |
| 150 | 1.619 | 1.993 | 0.595 | 0.082 | −0.057 | −0.073 | 1.100 | 0.303 | 1.403 | 2.0% |
| 200 | 1.367 | 1.702 | 0.586 | 0.075 | −0.057 | −0.060 | 0.841 | 0.377 | 1.218 | 2.7% |
| 300 | 1.146 | 1.440 | 0.649 | 0.062 | −0.058 | −0.044 | 0.605 | 0.473 | 1.078 | 4.0% |
| 400 | 1.040 | 1.308 | 0.689 | 0.055 | −0.056 | −0.036 | 0.485 | 0.528 | 1.012 | 5.3% |
| 500 | 0.976 | 1.223 | 0.701 | 0.053 | −0.053 | −0.031 | 0.405 | 0.562 | 0.967 | 6.6% |
| 600 | 0.933 | 1.164 | 0.701 | 0.052 | −0.050 | −0.028 | 0.347 | 0.585 | 0.933 | 7.9% |
| 750 | 0.893 | 1.101 | 0.697 | 0.053 | −0.046 | −0.024 | 0.285 | 0.612 | 0.897 | 9.8% |
| 900 | 0.869 | 1.059 | 0.695 | 0.054 | −0.042 | −0.021 | 0.242 | 0.633 | 0.874 | 11.8% |

At 300 K the principal values are 0.638, 1.14 and 1.45, and the terms between branches give 44% of the mean. From 300 to 600 K the mean goes as T to the power −0.21, where particles with a classical heat capacity would give −1. The value at 50 K hangs on few modes, and is the least sure.

With the heat capacity C, the mean conductivity gives the diffusivity κ/C, which sets how fast a change of temperature spreads, and the effusivity √(κC), which sets how much heat a surface takes up.

| T (K) | κ (W/(m K)) | C (MJ/(m³ K)) | Diffusivity (mm²/s) | Effusivity (W √s/(m² K)) |
| --- | --- | --- | --- | --- |
| 100 | 1.89 | 1.19 | 1.58 | 1500 |
| 300 | 1.08 | 2.37 | 0.456 | 1600 |
| 600 | 0.933 | 2.76 | 0.338 | 1610 |

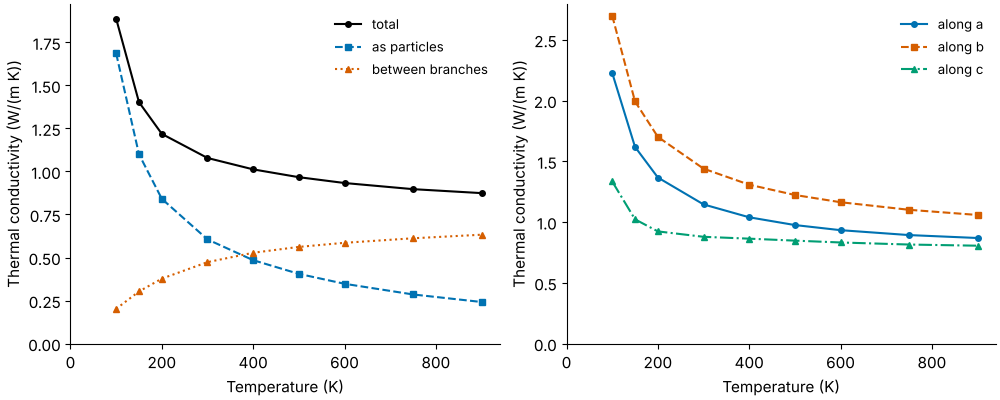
The lattice's thermal conductivity of S324, from the first run (on a mesh, with Lorentzian lines), as the mean over directions with its two parts (left), and in total along the conventional cell's axes (right).

#### Which phonons carry it

| Frequency (THz) | Particle conductivity at 300 K (mW/(m K)) |
| --- | --- |
| 0.00 to 1.25 | 275.9 |
| 1.25 to 2.49 | 157.6 |
| 2.49 to 3.74 | 27.3 |
| 3.74 to 4.99 | 16.4 |
| 4.99 to 6.24 | 12.0 |
| 6.24 to 7.48 | 5.4 |
| 7.48 to 8.73 | 13.7 |
| 8.73 to 9.98 | 7.1 |
| 9.98 to 11.22 | 4.9 |
| 11.22 to 12.47 | 10.1 |
| 12.47 to 13.72 | 0.6 |
| 13.72 to 14.96 | 0.2 |
| 14.96 to 16.21 | 1.2 |
| 16.21 to 17.46 | 3.3 |
| 17.46 to 18.71 | 8.8 |
| 18.71 to 19.95 | 11.7 |
| 19.95 to 21.20 | 1.7 |
| 21.20 to 22.45 | 0.0 |
| 22.45 to 23.69 | 9.0 |
| 23.69 to 24.94 | 38.2 |

| Mean free path up to (nm) | Share of the particle conductivity |
| --- | --- |
| 0.12 | 0.4% |
| 0.24 | 2.1% |
| 0.48 | 8.2% |
| 0.96 | 17.7% |
| 1.9 | 26.6% |
| 3.9 | 40.9% |
| 7.7 | 57.2% |
| 15 | 69.2% |
| 31 | 88.6% |

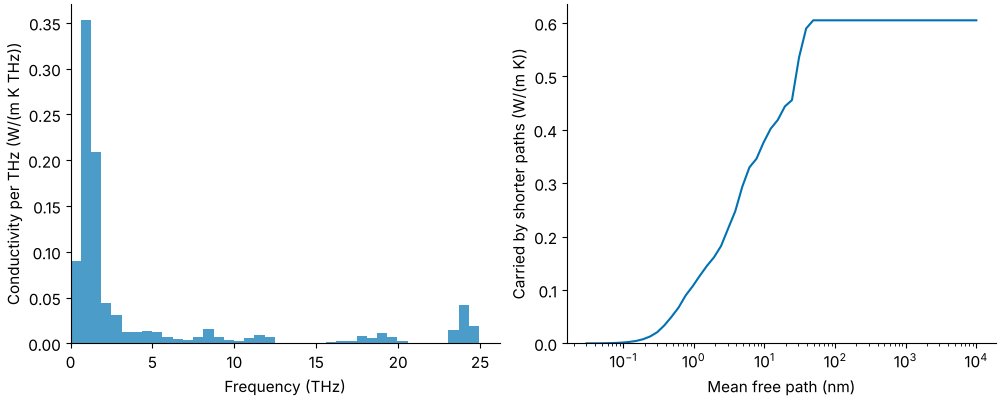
Which phonons of S324 carry the particle part of the conductivity at 300 K, by frequency (left) and accumulated over mean free path (right). Half of it comes from under 1.3 THz, and half from paths shorter than 5.2 nm.

Walls a distance L apart add a rate of about v/L to each mode. This is the mean conductivity with them, taking the terms between branches as unchanged, beside that of an isotopically pure crystal.

| T (K) | Large crystal | L = 10 nm | L = 30 nm | L = 100 nm | L = 1,000 nm | No isotopes |
| --- | --- | --- | --- | --- | --- | --- |
| 100 | 1.89 | 0.751 | 1.07 | 1.42 | 1.81 | 1.89 |
| 300 | 1.08 | 0.840 | 0.944 | 1.02 | 1.07 | 1.08 |
| 600 | 0.933 | 0.844 | 0.890 | 0.917 | 0.931 | 0.933 |

#### Convergence

At 300 K, as means over directions in W/(m K):

| Run | Wave vectors | Range of the constants (Å) | As particles | Between branches | Total |
| --- | --- | --- | --- | --- | --- |
| Main | 80 | 5.19 | 0.605 | 0.473 | 1.078 |
| Coarser mesh | 36 | 5.19 | 0.526 | 0.465 | 0.990 |
| Coarser mesh and shorter range | 36 | 4.26 | 0.543 | 0.465 | 1.008 |

The bar below also uses the test against r²SCAN+rVV10 that was made for the thermal expansion, in which the potential's harmonic forces were 0.93 times DFT's, and its anharmonic ones 0.98 times.

The runs' differences give an error bar on the mean at 300 K. Where the finer mesh gives more, what a mesh misses is taken to go as its spacing. The particle part goes as the harmonic constants to the power 3.5, over the square of the cubic ones, and the coherence roughly as the root of the harmonic ones. Scaling each set to match DFT's forces gives the last two rows.

| Source | Arithmetic | Change (W/(m K)) |
| --- | --- | --- |
| Mesh, carried on to an endless one | (1.078 − 0.990)/(∛(80/36) − 1) | 0.289 |
| Range of the constants | 1.008 − 0.990 | 0.018 |
| The potential against DFT, in the particle part | 0.605 × (0.98²/0.93^3.5 − 1) | 0.144 |
| The potential against DFT, in the coherence | 0.473 × (1/√0.93 − 1) | 0.017 |

The root of the sum of their squares is 0.324 W/(m K).

A finite mesh misses the longest sound waves, and relaxation times treat collisions that keep the crystal momentum as if they resisted the flow. Both tend to make the value too low, and leaving out four-phonon scattering and defects makes it too high.

### The polymorph's values

At 300 K the mean is 1.1 ± 0.3 W/(m K). That bar is the mean's alone, and covers the mesh and the range of the third-order constants, and the potential's difference from DFT. It doesn't cover the harmonic supercell's size, four-phonon scattering, the shift of frequencies with temperature or defects, which may matter more.

At 300 K S324 conducts 1.15, 1.44 and 0.879 W/(m K) along its conventional axes a, b and c. Half of its particle part comes from mean free paths under 5.2 nm, and grains of 30 nm would bring the mean down to 0.944 W/(m K).

The potential has no spins, so magnetic order, its heat capacity and its coupling to the lattice are left out. In S324 49% of the rms force at 600 K isn't harmonic, so its values at that temperature and above are rough. No separate long-range electric term is added to the phonons, so the splitting of longitudinal from transverse optical modes is missing at Γ and rough near it. The values are for a perfect crystal, and assume that the phase survives at each temperature.



## Inelastic neutron scattering of polymorph S324

The phonons here are calculated in the learned interatomic potential that was used for the structure search.

A neutron that creates a phonon loses that phonon's energy, so the scattering at each momentum transfer Q maps the spectrum. For one mode of angular frequency ω and eigenvector e, the strength is |Σ b·exp(−Q·U·Q/2)·(Q·e)/√m|²·(n + 1)·ħ/(2ω). Σ runs over the primitive cell's N atoms, b is the natural element's coherent scattering length in pymatgen's table, U the atom's mean square displacement, m its mass and n the mode's occupation. The dynamical matrix is taken at Q with the atoms' positions in its phases, so e already holds the phase factor through which the atoms interfere. S(Q, E) is the sum of the strengths in an energy bin, averaged over the directions of Q, and divided by N and by the bin's width. Modes under 0.1 THz are left out.

### Polymorph S324

The phonons are the learned potential's, from a supercell of 2862 atoms. In each of 40 shells of Q, 0.25 1/Å thick, 100 vectors were drawn at random. The table gives S(Q, E) in thousandths of fm² per meV and atom, averaged over ranges of Q in 1/Å. Empty rows are skipped. Below the optical modes the scattering comes from few of the vectors, and is the least sure. Warming fills the low modes, but its thermal factor also weakens every one-phonon line, so the warm spectrum can lie under the cold one at high energies.

| Energy (meV) | 20 K, Q 0 to 2 | 20 K, Q 2 to 4 | 20 K, Q 4 to 6 | 20 K, Q 6 to 8 | 20 K, Q 8 to 10 | 300 K, Q 2 to 10 |
| --- | --- | --- | --- | --- | --- | --- |
| 0.0 to 2.6 | 0.4 | 7.7 | 35.7 | 42.8 | 63.2 | 149.9 |
| 2.6 to 5.2 | 3.3 | 58.6 | 141.7 | 228.8 | 330.7 | 449.0 |
| 5.2 to 7.9 | 3.2 | 60.0 | 142.0 | 224.1 | 325.9 | 299.3 |
| 7.9 to 10.5 | 3.8 | 64.1 | 153.1 | 225.8 | 312.0 | 235.5 |
| 10.5 to 13.1 | 2.0 | 35.0 | 77.8 | 127.4 | 183.9 | 111.6 |
| 13.1 to 15.7 | 2.8 | 40.9 | 94.5 | 149.9 | 215.0 | 107.1 |
| 15.7 to 18.3 | 3.6 | 39.8 | 96.8 | 167.2 | 225.1 | 100.7 |
| 18.3 to 20.9 | 2.1 | 21.8 | 51.4 | 88.2 | 120.5 | 52.1 |
| 20.9 to 23.6 | 1.1 | 11.8 | 27.7 | 49.9 | 67.5 | 26.9 |
| 23.6 to 26.2 | 1.7 | 14.2 | 34.5 | 59.8 | 87.4 | 31.6 |
| 26.2 to 28.8 | 2.5 | 16.0 | 41.4 | 73.3 | 97.8 | 32.7 |
| 28.8 to 31.4 | 2.1 | 11.3 | 28.2 | 49.7 | 68.3 | 21.1 |
| 31.4 to 34.0 | 1.8 | 8.8 | 20.7 | 34.8 | 50.5 | 16.0 |
| 34.0 to 36.7 | 0.8 | 3.9 | 10.1 | 18.8 | 27.6 | 8.5 |
| 36.7 to 39.3 | 2.6 | 9.5 | 25.4 | 44.7 | 60.5 | 17.1 |
| 39.3 to 41.9 | 2.2 | 9.0 | 22.9 | 41.0 | 56.7 | 16.8 |
| 41.9 to 44.5 | 4.8 | 16.4 | 45.7 | 83.3 | 116.6 | 30.1 |
| 44.5 to 47.1 | 1.2 | 4.6 | 12.2 | 22.0 | 30.5 | 8.6 |
| 47.1 to 49.7 | 0.5 | 2.3 | 6.1 | 10.7 | 14.5 | 4.5 |
| 49.7 to 52.4 | 0.3 | 1.7 | 4.6 | 7.7 | 11.3 | 3.4 |
| 52.4 to 55.0 | 0.1 | 0.9 | 2.0 | 3.7 | 5.3 | 1.7 |
| 55.0 to 57.6 | 0.1 | 1.2 | 2.8 | 5.1 | 7.3 | 2.4 |
| 57.6 to 60.2 | 0.1 | 1.3 | 3.6 | 5.9 | 7.8 | 2.7 |
| 60.2 to 62.8 | 0.2 | 3.5 | 9.6 | 14.6 | 23.2 | 6.7 |
| 62.8 to 65.5 | 0.2 | 2.0 | 5.5 | 9.2 | 13.2 | 4.0 |
| 65.5 to 68.1 | 0.4 | 2.4 | 6.2 | 12.0 | 16.4 | 4.9 |
| 68.1 to 70.7 | 0.5 | 3.9 | 10.8 | 18.3 | 26.3 | 8.0 |
| 70.7 to 73.3 | 0.7 | 5.2 | 13.4 | 22.9 | 32.0 | 9.2 |
| 73.3 to 75.9 | 0.4 | 2.5 | 6.1 | 11.6 | 15.7 | 4.7 |
| 75.9 to 78.5 | 0.4 | 1.9 | 4.5 | 7.8 | 10.9 | 3.3 |
| 78.5 to 81.2 | 0.3 | 1.4 | 3.6 | 6.4 | 9.3 | 2.7 |
| 81.2 to 83.8 | 0.2 | 1.0 | 2.1 | 3.6 | 5.4 | 1.6 |
| 83.8 to 86.4 | 1.2 | 3.6 | 10.5 | 19.7 | 27.5 | 6.1 |
| 86.4 to 89.0 | 0.2 | 0.7 | 1.9 | 3.4 | 4.8 | 1.1 |
| 94.3 to 96.9 | 0.0 | 0.3 | 0.7 | 1.4 | 1.8 | 0.4 |
| 96.9 to 99.5 | 0.1 | 0.8 | 2.1 | 3.5 | 5.1 | 1.1 |
| 99.5 to 102.1 | 0.2 | 1.2 | 2.4 | 4.8 | 6.8 | 1.5 |
| 102.1 to 104.7 | 0.1 | 0.4 | 0.8 | 1.4 | 2.2 | 0.4 |

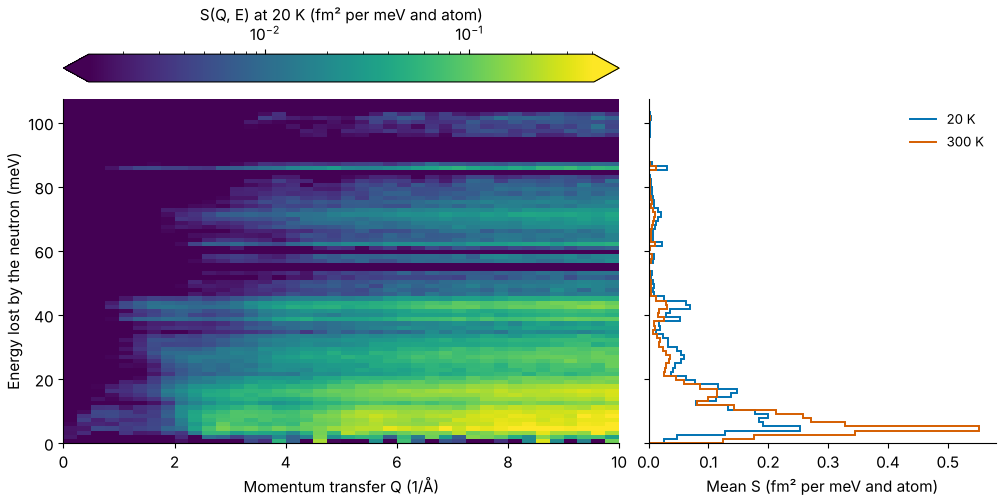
The coherent one-phonon scattering by a powder of S324 at 20 K (left, on a logarithmic scale), and its mean over Q from 2 to 10 1/Å at two temperatures (right). The speckle comes from sampling 100 vectors in each shell of Q.

These are the peaks of the mean spectrum at 20 K. A peak is a bin, 1.31 meV wide, that stands over three combined standard errors above the dip between it and any higher one. The search starts after the first bin that lies wholly above 0.1 THz, and at most the ten highest are listed.

| Energy (meV) | THz | S (fm² per meV and atom) | Standard error of S over ten batches of directions |
| --- | --- | --- | --- |
| 4.6 | 1.11 | 0.2526 | ±0.0075 |
| 16.4 | 3.96 | 0.1486 | ±0.0025 |
| 26.8 | 6.49 | 0.0599 | ±0.0008 |
| 36.0 | 8.70 | 0.0185 | ±0.0002 |
| 38.6 | 9.34 | 0.0533 | ±0.0010 |
| 42.5 | 10.29 | 0.0689 | ±0.0016 |
| 62.2 | 15.03 | 0.0222 | ±0.0007 |
| 71.3 | 17.25 | 0.0214 | ±0.0006 |
| 75.3 | 18.20 | 0.0096 | ±0.0002 |
| 85.7 | 20.73 | 0.0305 | ±0.0006 |

### Limits

As a test, six supercells were drawn from the harmonic phonons' own distribution of displacements, with zero-point motion. This is the rms force that the harmonic constants miss in them, as a share of the whole, at the first of 100, 300 and 600 K where it passes 40%. The test's supercell is smaller than the phonons', and has harmonic constants of its own. A large share need not shift an element's mean frequency much.

| T (K) | All atoms of S324 | F | V | Mn | Pd |
| --- | --- | --- | --- | --- | --- |
| 600 | 49% | 53% | 46% | 34% | 37% |

The bars cover the sampling alone. Incoherent scattering, absorption, scattering by several phonons and the modes' widths are left out, as is which Q and E an instrument can reach. In S324 49% of the rms force at 600 K isn't harmonic, so its values at that temperature and above are rough. No separate long-range electric term is added to the phonons, so the splitting of longitudinal from transverse optical modes is missing at Γ and rough near it. The potential has no spins, and magnetic scattering is left out.

## Powder patterns and thermal motion of polymorph S324

DFT here is VASP in r²SCAN+rVV10.

The phonons here are calculated in the learned interatomic potential that was used for the structure search.

A powder pattern is how a laboratory would recognise the phase. The lines' places follow from the cell by Bragg's law, λ = 2d sin θ, and their strengths from the structure factor F = Σ f·exp(−2π² g·U·g)·exp(2πi g·r), summed over the atoms. Here g is the reciprocal vector of length 1/d, r an atom's place, U its tensor of mean square displacements, and f its scattering strength. For X-rays f starts at the atomic number and falls with sin θ/λ, and for neutrons it's a fixed length, which doesn't grow with the atomic number. Both come from standard tables for neutral, natural atoms. The wavelength is set to λ = 1.5406 Å (copper Kα₁) throughout.

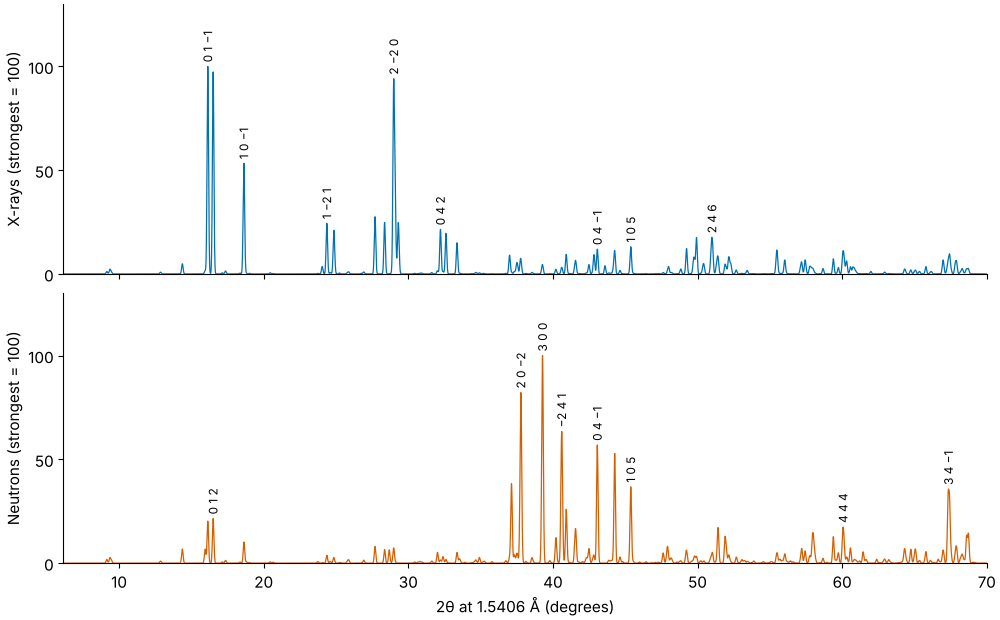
The calculated powder pattern of S324, for X-rays (top) and neutrons (bottom). Lines are given a full width of 0.12°, and some strong peaks are labelled, in the conventional cell of S324, by the reflection that adds the most at their top.

### Polymorph S324

DFT's static cell, in P-1, has a = 7.376, b = 11.063 and c = 11.215 Å, with α = 61.9°, β = 70.9° and γ = 90.0°. The thermal strain comes from the learned potential's phonons in twelve strained cells. To first order it is the elastic compliance times Σ E·γ/V, where E is a mode's energy with its zero-point part, γ its Grüneisen tensor and V the volume. At 300 K that gives 0.27%, 0.40% and 1.29% along a, b and c. The cell then has a = 7.396, b = 11.107 and c = 11.359 Å, with α = 62.1°, β = 70.9° and γ = 89.9°, which is 2.3% larger in volume. The fractional coordinates are left as DFT's.

#### Thermal motion

An atom of mass m has U = Σ E·e·e*/(m·ω²), averaged over the mesh's wave vectors and summed over the branches, where E is a mode's energy with its zero-point part and e the atom's part of its eigenvector. These come from the learned potential's harmonic phonons, on a mesh of 8×6×6. A finite mesh misses a little of the longest waves' motion. At 300 K the distinct sites have the following, in Å², with B = 8π²U for the mean.

| Element and Wyckoff letter | x | y | z | Least U | Middle | Greatest | Mean U | B |
| --- | --- | --- | --- | --- | --- | --- | --- | --- |
| F i | 0.7586 | 0.2462 | 0.9826 | 0.0168 | 0.0400 | 0.0447 | 0.0339 | 2.67 |
| F i | 0.9103 | 0.4210 | 0.6884 | 0.0174 | 0.0369 | 0.0431 | 0.0325 | 2.56 |
| F i | 0.9352 | 0.8936 | 0.6867 | 0.0161 | 0.0349 | 0.0370 | 0.0293 | 2.31 |
| F i | 0.7313 | 0.7834 | 0.9819 | 0.0160 | 0.0345 | 0.0367 | 0.0291 | 2.30 |
| F i | 0.8591 | 0.1311 | 0.7434 | 0.0081 | 0.0207 | 0.0263 | 0.0184 | 1.45 |
| F i | 0.7819 | 0.5517 | 0.9103 | 0.0085 | 0.0226 | 0.0261 | 0.0191 | 1.51 |
| F i | 0.1520 | 0.7114 | 0.8430 | 0.0115 | 0.0225 | 0.0483 | 0.0274 | 2.17 |
| F i | 0.1614 | 0.9559 | 0.8259 | 0.0128 | 0.0228 | 0.0368 | 0.0241 | 1.91 |
| F i | 0.4860 | 0.5601 | 0.1459 | 0.0105 | 0.0201 | 0.0363 | 0.0223 | 1.76 |
| F i | 0.4698 | 0.7865 | 0.1922 | 0.0103 | 0.0197 | 0.0337 | 0.0212 | 1.67 |
| F i | 0.5125 | 0.9589 | 0.8138 | 0.0121 | 0.0214 | 0.0444 | 0.0260 | 2.05 |
| F i | 0.5068 | 0.7236 | 0.8281 | 0.0123 | 0.0253 | 0.0382 | 0.0253 | 2.00 |
| F i | 0.1888 | 0.1155 | 0.4976 | 0.0113 | 0.0188 | 0.0377 | 0.0226 | 1.79 |
| F i | 0.1905 | 0.8873 | 0.4682 | 0.0091 | 0.0190 | 0.0380 | 0.0220 | 1.74 |
| F i | 0.4051 | 0.9167 | 0.6405 | 0.0168 | 0.0377 | 0.0400 | 0.0315 | 2.49 |
| F i | 0.5497 | 0.5610 | 0.3536 | 0.0161 | 0.0320 | 0.0344 | 0.0275 | 2.17 |
| F i | 0.5159 | 0.7960 | 0.4128 | 0.0080 | 0.0201 | 0.0253 | 0.0178 | 1.41 |
| F i | 0.8226 | 0.3757 | 0.5133 | 0.0115 | 0.0243 | 0.0358 | 0.0239 | 1.89 |
| F i | 0.8282 | 0.6184 | 0.4926 | 0.0126 | 0.0198 | 0.0458 | 0.0260 | 2.06 |
| F i | 0.1625 | 0.2234 | 0.8192 | 0.0104 | 0.0186 | 0.0449 | 0.0246 | 1.94 |
| F i | 0.1532 | 0.4409 | 0.8447 | 0.0099 | 0.0199 | 0.0480 | 0.0259 | 2.05 |
| V g | 0.0000 | 0.5000 | 0.5000 | 0.0081 | 0.0132 | 0.0214 | 0.0143 | 1.13 |
| V b | 0.0000 | 0.0000 | 0.5000 | 0.0074 | 0.0101 | 0.0193 | 0.0123 | 0.97 |
| V i | 0.6676 | 0.1647 | 0.1716 | 0.0080 | 0.0133 | 0.0220 | 0.0144 | 1.14 |
| V i | 0.6648 | 0.6689 | 0.1667 | 0.0074 | 0.0104 | 0.0197 | 0.0125 | 0.99 |
| Mn i | 0.6693 | 0.1664 | 0.6677 | 0.0061 | 0.0088 | 0.0196 | 0.0115 | 0.91 |
| Pd i | 0.1718 | 0.1659 | 0.6609 | 0.0068 | 0.0088 | 0.0185 | 0.0114 | 0.90 |
| Pd c | 0.0000 | 0.5000 | 0.0000 | 0.0069 | 0.0083 | 0.0185 | 0.0112 | 0.89 |
| Pd e | 0.5000 | 0.5000 | 0.0000 | 0.0062 | 0.0084 | 0.0177 | 0.0108 | 0.85 |

| T (K) | Mean U of F | Mean U of V | Mean U of Mn | Mean U of Pd |
| --- | --- | --- | --- | --- |
| 0 | 0.0051 | 0.0020 | 0.0019 | 0.0015 |
| 100 | 0.0098 | 0.0050 | 0.0043 | 0.0040 |
| 200 | 0.0174 | 0.0091 | 0.0078 | 0.0075 |
| 300 | 0.0253 | 0.0134 | 0.0115 | 0.0112 |
| 400 | 0.0333 | 0.0177 | 0.0152 | 0.0148 |
| 600 | 0.0495 | 0.0264 | 0.0226 | 0.0222 |
| 900 | 0.0740 | 0.0396 | 0.0338 | 0.0332 |

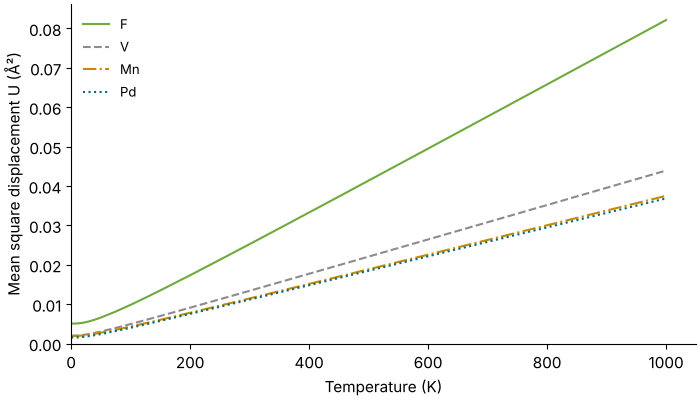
The harmonic mean square displacement along one direction in S324, averaged over directions and over each element's atoms. What remains at 0 K is zero-point motion.

#### The strongest X-ray line, worked through

For 0 1 −1, d = 5.4887 Å, so 2θ = 16.14° and sin θ/λ = 0.0911 per Å. Each element's sum is over its atoms in the calculated cell of 54, and holds their phases and thermal factors.

| Element | f (electrons) | Sum, real part | Imaginary part |
| --- | --- | --- | --- |
| F | 8.41 | −4.763 | 0.000 |
| V | 20.81 | 0.016 | 0.000 |
| Mn | 22.94 | −1.977 | 0.000 |
| Pd | 43.61 | −3.956 | 0.000 |

Adding f times each sum gives |F| = 257.6 electrons. The line's strength is |F|² times the number of equivalent reflections, 2, times the Lorentz and polarisation factor (1 + cos²2θ)/(sin²θ·cos θ) = 98.6. Neutrons have the same form without the factor 1 + cos²2θ.

#### Lines

From 2θ = 3.1° to 70°, 222 distinct reflections reach 1% of the strongest for X-rays or for neutrons. These are the 150 strongest. Reflections that overlap are listed apart.

| h k l | d (Å) | 2θ (°) | Equivalents | X-ray F (electrons) | X-ray strength (strongest = 100) | Neutron F (fm) | Neutron strength (strongest = 100) |
| --- | --- | --- | --- | --- | --- | --- | --- |
| 0 1 0 | 9.6545 | 9.15 | 2 | 15.8 | 1.2 | 7.2 | 3.1 |
| 0 1 1 | 9.4334 | 9.37 | 2 | 22.1 | 2.2 | 8.8 | 4.4 |
| 0 0 1 | 9.3303 | 9.47 | 2 | 13.2 | 0.8 | 6.7 | 2.5 |
| 1 1 1 | 6.1590 | 14.37 | 2 | 40.5 | 3.1 | 18.6 | 8.4 |
| 1 −1 0 | 6.1517 | 14.39 | 2 | 31.0 | 1.8 | 12.3 | 3.7 |
| 0 2 1 | 5.5517 | 15.95 | 2 | 31.3 | 1.5 | 24.5 | 11.8 |
| 0 1 −1 | 5.4887 | 16.14 | 2 | 257.6 | 100.0 | 42.9 | 35.5 |
| 0 1 2 | 5.3667 | 16.50 | 2 | 260.1 | 97.3 | 45.3 | 37.7 |
| 1 0 2 | 4.7633 | 18.61 | 2 | 117.0 | 15.4 | 4.5 | 0.3 |
| 1 0 −1 | 4.7575 | 18.64 | 2 | 186.6 | 39.0 | 34.8 | 17.6 |
| 2 0 1 | 3.6979 | 24.05 | 2 | 73.1 | 3.5 | 4.3 | 0.2 |
| 1 2 0 | 3.6506 | 24.36 | 2 | 101.7 | 6.7 | 0.6 | 0.0 |
| 1 −2 1 | 3.6501 | 24.37 | 2 | 165.6 | 17.6 | 26.8 | 6.2 |
| 1 2 3 | 3.5810 | 24.84 | 2 | 160.5 | 15.9 | 23.9 | 4.7 |
| −1 2 2 | 3.5756 | 24.88 | 2 | 101.2 | 6.3 | 0.7 | 0.0 |
| 0 3 0 | 3.2182 | 27.70 | 2 | 237.3 | 27.6 | 45.8 | 14.1 |
| 0 3 3 | 3.1445 | 28.36 | 2 | 229.7 | 24.6 | 40.9 | 10.8 |
| 0 0 3 | 3.1101 | 28.68 | 2 | 7.6 | 0.0 | 42.2 | 11.2 |
| 2 2 2 | 3.0795 | 28.97 | 2 | 330.4 | 48.6 | 35.0 | 7.6 |
| 2 −2 0 | 3.0758 | 29.01 | 2 | 325.2 | 47.0 | 31.2 | 6.0 |
| 2 −1 2 | 3.0675 | 29.09 | 2 | 183.6 | 14.9 | 7.4 | 0.3 |
| 2 1 0 | 3.0662 | 29.10 | 2 | 184.1 | 15.0 | 7.7 | 0.4 |
| 2 1 3 | 3.0474 | 29.28 | 2 | 176.5 | 13.6 | 1.5 | 0.0 |
| −2 1 1 | 3.0426 | 29.33 | 2 | 179.7 | 14.0 | 4.1 | 0.1 |
| 1 −1 3 | 2.7932 | 32.02 | 2 | 65.6 | 1.5 | 41.5 | 8.9 |
| 0 4 2 | 2.7759 | 32.22 | 2 | 246.1 | 21.5 | 22.8 | 2.6 |
| 1 1 4 | 2.7611 | 32.40 | 2 | 55.7 | 1.1 | 33.2 | 5.5 |
| 0 2 −2 | 2.7444 | 32.60 | 2 | 238.2 | 19.6 | 25.0 | 3.1 |
| 0 2 4 | 2.6833 | 33.37 | 2 | 213.3 | 15.0 | 43.4 | 8.9 |
| 2 −1 3 | 2.5679 | 34.91 | 2 | 40.0 | 0.5 | 31.3 | 4.3 |
| 2 3 1 | 2.4282 | 36.99 | 2 | 134.1 | 4.7 | 22.5 | 2.0 |
| 2 −3 1 | 2.4270 | 37.01 | 2 | 130.9 | 4.5 | 25.4 | 2.5 |
| 1 4 1 | 2.4198 | 37.12 | 2 | 30.8 | 0.2 | 70.0 | 19.1 |
| 1 −4 0 | 2.4188 | 37.14 | 2 | 44.2 | 0.5 | 111.5 | 48.5 |
| 3 1 2 | 2.4073 | 37.32 | 2 | 49.7 | 0.6 | 30.7 | 3.7 |
| 3 −1 1 | 2.4060 | 37.34 | 2 | 47.2 | 0.6 | 29.7 | 3.4 |
| 2 3 4 | 2.3975 | 37.48 | 2 | 116.4 | 3.5 | 36.6 | 5.2 |
| −2 3 2 | 2.3935 | 37.55 | 2 | 115.5 | 3.4 | 37.1 | 5.3 |
| 2 0 4 | 2.3816 | 37.74 | 2 | 133.7 | 4.5 | 104.9 | 41.7 |
| 2 0 −2 | 2.3787 | 37.79 | 2 | 111.5 | 3.1 | 124.0 | 58.2 |
| 1 4 4 | 2.3784 | 37.79 | 2 | 49.7 | 0.6 | 116.7 | 51.5 |
| −1 4 3 | 2.3760 | 37.83 | 2 | 48.4 | 0.6 | 53.6 | 10.9 |
| 3 1 1 | 2.3335 | 38.55 | 2 | 38.8 | 0.4 | 26.3 | 2.5 |
| 1 −3 2 | 2.2937 | 39.25 | 2 | 92.2 | 2.0 | 70.9 | 17.8 |
| 1 3 −1 | 2.2936 | 39.25 | 2 | 14.0 | 0.0 | 25.2 | 2.2 |
| 3 0 3 | 2.2928 | 39.26 | 2 | 50.0 | 0.6 | 141.8 | 71.0 |
| 3 0 0 | 2.2909 | 39.30 | 2 | 104.5 | 2.5 | 166.6 | 97.8 |
| 1 3 5 | 2.2414 | 40.20 | 2 | 93.9 | 1.9 | 74.9 | 19.0 |
| 2 4 3 | 2.2214 | 40.58 | 2 | 90.1 | 1.7 | 136.2 | 61.7 |
| −2 4 1 | 2.2186 | 40.63 | 2 | 94.8 | 1.9 | 140.4 | 65.5 |
| 2 −2 3 | 2.2043 | 40.91 | 2 | 143.2 | 4.3 | 76.7 | 19.3 |
| 2 2 −1 | 2.2033 | 40.93 | 2 | 158.3 | 5.3 | 90.5 | 26.9 |
| 2 2 5 | 2.1735 | 41.51 | 2 | 127.2 | 3.3 | 62.7 | 12.6 |
| −2 2 3 | 2.1701 | 41.58 | 2 | 142.0 | 4.1 | 76.6 | 18.7 |
| 3 1 4 | 2.1354 | 42.29 | 2 | 28.2 | 0.2 | 28.5 | 2.5 |
| 3 2 1 | 2.1259 | 42.49 | 2 | 139.7 | 3.8 | 31.5 | 3.0 |
| 3 −2 2 | 2.1256 | 42.49 | 2 | 32.0 | 0.2 | 43.4 | 5.8 |
| −3 2 1 | 2.1096 | 42.83 | 2 | 140.9 | 3.8 | 34.0 | 3.5 |
| 0 5 1 | 2.1091 | 42.84 | 2 | 162.6 | 5.0 | 11.7 | 0.4 |
| 0 4 −1 | 2.0986 | 43.07 | 2 | 252.5 | 11.9 | 182.7 | 100.0 |
| 0 5 4 | 2.0742 | 43.60 | 2 | 147.8 | 4.0 | 0.2 | 0.0 |
| 0 1 −4 | 2.0479 | 44.19 | 2 | 112.0 | 2.2 | 29.9 | 2.6 |
| 0 4 5 | 2.0443 | 44.27 | 2 | 245.6 | 10.6 | 179.5 | 92.0 |
| 0 1 5 | 2.0285 | 44.63 | 2 | 99.3 | 1.7 | 42.7 | 5.1 |
| 1 0 5 | 1.9971 | 45.38 | 2 | 241.7 | 9.7 | 136.7 | 51.1 |
| −3 3 1 | 1.9962 | 45.40 | 2 | 51.9 | 0.4 | 36.6 | 3.7 |
| 1 0 −4 | 1.9958 | 45.41 | 2 | 140.4 | 3.3 | 62.5 | 10.7 |
| 3 1 −1 | 1.9078 | 47.63 | 2 | 67.3 | 0.7 | 55.3 | 7.7 |
| 3 1 5 | 1.8995 | 47.85 | 2 | 19.9 | 0.1 | 32.7 | 2.7 |
| −3 1 2 | 1.8967 | 47.92 | 2 | 79.2 | 0.9 | 66.8 | 11.1 |
| 1 2 −3 | 1.8937 | 48.00 | 2 | 127.8 | 2.4 | 31.0 | 2.4 |
| 0 6 3 | 1.8506 | 49.20 | 2 | 87.3 | 1.1 | 30.9 | 2.3 |
| 4 0 2 | 1.8490 | 49.24 | 2 | 286.4 | 11.3 | 58.4 | 8.1 |
| 2 5 2 | 1.8327 | 49.71 | 2 | 165.5 | 3.7 | 23.6 | 1.3 |
| 2 −5 0 | 1.8314 | 49.75 | 2 | 145.0 | 2.8 | 3.0 | 0.0 |
| 0 3 −3 | 1.8296 | 49.80 | 2 | 171.6 | 4.0 | 39.8 | 3.7 |
| 2 4 0 | 1.8253 | 49.92 | 2 | 262.3 | 9.2 | 40.7 | 3.9 |
| 2 −4 2 | 1.8251 | 49.93 | 2 | 246.2 | 8.1 | 24.4 | 1.4 |
| 2 5 5 | 1.8103 | 50.37 | 2 | 148.3 | 2.9 | 6.1 | 0.1 |
| −2 5 3 | 1.8078 | 50.44 | 2 | 165.6 | 3.6 | 24.4 | 1.4 |
| 1 −1 5 | 1.7935 | 50.87 | 2 | 32.6 | 0.1 | 31.0 | 2.2 |
| 2 −1 5 | 1.7923 | 50.91 | 2 | 150.4 | 2.9 | 17.2 | 0.7 |
| 2 1 −3 | 1.7908 | 50.95 | 2 | 155.1 | 3.1 | 22.6 | 1.1 |
| 2 4 6 | 1.7905 | 50.96 | 2 | 233.5 | 7.0 | 14.4 | 0.5 |
| 0 3 6 | 1.7889 | 51.01 | 2 | 169.5 | 3.7 | 41.5 | 3.9 |
| −2 4 4 | 1.7878 | 51.04 | 2 | 263.4 | 8.8 | 46.5 | 4.8 |
| 2 1 6 | 1.7796 | 51.30 | 2 | 151.8 | 2.9 | 21.1 | 1.0 |
| −2 1 4 | 1.7774 | 51.36 | 2 | 157.7 | 3.1 | 27.5 | 1.7 |
| 3 4 2 | 1.7764 | 51.40 | 2 | 133.3 | 2.2 | 67.3 | 10.0 |
| 3 −4 1 | 1.7752 | 51.43 | 2 | 184.7 | 4.3 | 93.8 | 19.5 |
| 3 4 5 | 1.7604 | 51.90 | 2 | 187.1 | 4.3 | 97.4 | 20.7 |
| −3 4 2 | 1.7575 | 51.99 | 2 | 130.3 | 2.1 | 64.3 | 9.0 |
| 4 −1 3 | 1.7524 | 52.15 | 2 | 181.3 | 4.0 | 44.3 | 4.2 |
| 4 1 1 | 1.7520 | 52.17 | 2 | 171.8 | 3.6 | 34.4 | 2.6 |
| 4 1 4 | 1.7490 | 52.26 | 2 | 162.0 | 3.2 | 25.7 | 1.4 |
| 4 −1 0 | 1.7472 | 52.32 | 2 | 149.4 | 2.7 | 12.4 | 0.3 |
| 1 5 6 | 1.7360 | 52.68 | 2 | 55.9 | 0.4 | 43.3 | 4.0 |
| 3 3 0 | 1.7242 | 53.07 | 2 | 44.2 | 0.2 | 35.8 | 2.7 |
| 2 6 4 | 1.6558 | 55.45 | 2 | 254.5 | 6.8 | 46.8 | 4.3 |
| −2 6 2 | 1.6541 | 55.51 | 2 | 255.1 | 6.8 | 48.2 | 4.5 |
| −3 5 1 | 1.6489 | 55.70 | 2 | 44.8 | 0.2 | 37.4 | 2.7 |
| 2 −3 4 | 1.6401 | 56.02 | 2 | 159.4 | 2.6 | 34.8 | 2.3 |
| 2 3 −2 | 1.6395 | 56.05 | 2 | 170.0 | 3.0 | 46.5 | 4.2 |
| 2 3 7 | 1.6114 | 57.11 | 2 | 158.5 | 2.5 | 34.0 | 2.2 |
| −2 3 5 | 1.6093 | 57.20 | 2 | 172.1 | 2.9 | 50.3 | 4.7 |
| 0 6 0 | 1.6091 | 57.20 | 2 | 151.4 | 2.3 | 62.1 | 7.2 |
| 4 3 2 | 1.6035 | 57.42 | 2 | 171.2 | 2.9 | 45.2 | 3.8 |
| 4 −3 2 | 1.6029 | 57.45 | 2 | 183.5 | 3.3 | 60.1 | 6.7 |
| 4 3 5 | 1.5950 | 57.75 | 2 | 180.0 | 3.1 | 54.2 | 5.4 |
| −4 3 1 | 1.5926 | 57.85 | 2 | 159.9 | 2.4 | 31.5 | 1.8 |
| 4 0 5 | 1.5902 | 57.95 | 2 | 140.9 | 1.9 | 101.4 | 18.8 |
| 4 0 −1 | 1.5884 | 58.02 | 2 | 115.4 | 1.3 | 72.2 | 9.5 |
| 3 0 6 | 1.5878 | 58.04 | 2 | 11.4 | 0.0 | 57.1 | 5.9 |
| 3 0 −3 | 1.5858 | 58.12 | 2 | 47.8 | 0.2 | 44.0 | 3.5 |
| 0 6 6 | 1.5722 | 58.67 | 2 | 164.0 | 2.5 | 43.7 | 3.4 |
| 0 0 6 | 1.5550 | 59.39 | 2 | 284.4 | 7.3 | 112.6 | 22.3 |
| 0 7 2 | 1.5468 | 59.73 | 2 | 185.1 | 3.1 | 67.6 | 8.0 |
| 4 4 4 | 1.5398 | 60.04 | 2 | 299.9 | 7.9 | 115.9 | 23.3 |
| 4 −4 0 | 1.5379 | 60.12 | 2 | 285.7 | 7.2 | 99.7 | 17.2 |
| 4 −2 4 | 1.5337 | 60.30 | 2 | 188.1 | 3.1 | 13.8 | 0.3 |
| 4 2 0 | 1.5331 | 60.32 | 2 | 167.6 | 2.4 | 38.8 | 2.6 |
| 0 7 5 | 1.5274 | 60.57 | 2 | 199.0 | 3.4 | 85.5 | 12.5 |
| 4 2 6 | 1.5237 | 60.73 | 2 | 187.8 | 3.0 | 13.1 | 0.3 |
| −4 2 2 | 1.5213 | 60.84 | 2 | 165.5 | 2.3 | 39.6 | 2.7 |
| 0 2 −5 | 1.5078 | 61.45 | 2 | 11.0 | 0.0 | 69.7 | 8.1 |
| 1 1 7 | 1.5029 | 61.67 | 2 | 40.2 | 0.1 | 36.9 | 2.3 |
| 0 2 7 | 1.4873 | 62.39 | 2 | 9.8 | 0.0 | 44.8 | 3.3 |
| 2 6 1 | 1.4757 | 62.93 | 2 | 80.1 | 0.5 | 36.7 | 2.2 |
| 3 5 1 | 1.4698 | 63.22 | 2 | 43.9 | 0.2 | 36.7 | 2.2 |
| 3 6 3 | 1.4473 | 64.31 | 2 | 134.0 | 1.4 | 64.6 | 6.5 |
| −2 6 5 | 1.4460 | 64.38 | 2 | 86.0 | 0.6 | 45.3 | 3.2 |
| 5 0 1 | 1.4386 | 64.75 | 2 | 147.5 | 1.6 | 83.9 | 10.9 |
| 2 0 7 | 1.4341 | 64.98 | 2 | 77.6 | 0.4 | 41.4 | 2.6 |
| 2 0 −5 | 1.4328 | 65.04 | 2 | 96.0 | 0.7 | 65.8 | 6.7 |
| −3 6 3 | 1.4319 | 65.09 | 2 | 127.9 | 1.2 | 61.1 | 5.7 |
| 2 −5 3 | 1.4184 | 65.79 | 2 | 155.2 | 1.7 | 55.1 | 4.6 |
| 2 5 −1 | 1.4184 | 65.79 | 2 | 154.9 | 1.7 | 55.4 | 4.6 |
| 1 −7 0 | 1.4023 | 66.64 | 2 | 43.5 | 0.1 | 43.3 | 2.8 |
| 2 −2 6 | 1.3966 | 66.95 | 2 | 215.9 | 3.2 | 53.7 | 4.3 |
| 2 2 −4 | 1.3958 | 66.99 | 2 | 224.2 | 3.5 | 64.8 | 6.2 |
| 3 −4 4 | 1.3899 | 67.31 | 2 | 144.7 | 1.4 | 123.9 | 22.5 |
| 3 4 −1 | 1.3896 | 67.33 | 2 | 184.2 | 2.3 | 141.3 | 29.3 |
| 0 8 4 | 1.3879 | 67.42 | 2 | 313.0 | 6.7 | 169.8 | 42.2 |
| 2 5 8 | 1.3876 | 67.44 | 2 | 152.1 | 1.6 | 57.1 | 4.8 |
| −2 5 6 | 1.3859 | 67.53 | 2 | 158.2 | 1.7 | 65.9 | 6.4 |
| 2 2 8 | 1.3806 | 67.83 | 2 | 227.4 | 3.5 | 72.5 | 7.6 |
| −2 2 6 | 1.3791 | 67.91 | 2 | 237.1 | 3.8 | 86.1 | 10.7 |
| 0 4 −4 | 1.3722 | 68.30 | 2 | 127.7 | 1.1 | 61.3 | 5.4 |
| 3 4 8 | 1.3669 | 68.60 | 2 | 141.5 | 1.3 | 122.7 | 21.5 |
| −3 4 5 | 1.3647 | 68.73 | 2 | 169.0 | 1.9 | 128.5 | 23.6 |

### Limits

As a test, six supercells were drawn from the harmonic phonons' own distribution of displacements, with zero-point motion. This is the rms force that the harmonic constants miss in them, as a share of the whole, at the first of 100, 300 and 600 K where it passes 40%. The test's supercell is smaller than the phonons', and has harmonic constants of its own. A large share need not shift an element's mean frequency much.

| T (K) | All atoms of S324 | F | V | Mn | Pd |
| --- | --- | --- | --- | --- | --- |
| 600 | 49% | 53% | 46% | 34% | 37% |

Texture, absorption, anomalous scattering and diffuse scattering are left out. The neutron pattern is the nuclei's alone, with no magnetic lines. In S324 49% of the rms force at 600 K isn't harmonic, so its values at that temperature and above are rough. No separate long-range electric term is added to the phonons, so the splitting of longitudinal from transverse optical modes is missing at Γ and rough near it. Fluorescence from Mn would raise the background at this wavelength (copper Kα₁).

## Local structure and the atoms' vibrations of polymorph S324

The phonons here are calculated in the learned interatomic potential that was used for the structure search.

Total scattering and X-ray absorption fine structure see distances between atoms, blurred by vibration. Neighbours tend to move together, so the blur is less than their separate motions would give. For two atoms joined by the unit vector d, the mean square relative displacement is σ² = d·U₁·d + d·U₂·d − 2⟨(d·u₁)(d·u₂)⟩, where U is an atom's own mean square displacement and the last term is summed over all the phonons with their phases.

### Polymorph S324

The phonons are the learned potential's, from a supercell of 2862 atoms and a mesh of 8×6×6 wave vectors. Distances are those of its static structure, with no thermal expansion.

#### Near contacts

Each row is a set of contacts that symmetry makes equal, in the first shell of its two elements. Two elements are listed if their shortest distance is within 1.25 times the larger of their nearest-neighbour distances. A shell ends at the widest gap in their distances that begins within 1.35 times the shortest. σ² is in Å². The last column is the share of the two atoms' separate motion at 300 K that their moving together removes.

| Pair | Length (Å) | In the primitive cell | σ² at 20 K | σ² at 100 K | σ² at 200 K | σ² at 300 K | σ² at 450 K | σ² at 600 K | Correlation |
| --- | --- | --- | --- | --- | --- | --- | --- | --- | --- |
| V–F | 1.723 | 2 | 0.0016 | 0.0016 | 0.0017 | 0.0017 | 0.0020 | 0.0023 | 95% |
| V–F | 1.724 | 2 | 0.0016 | 0.0016 | 0.0017 | 0.0018 | 0.0020 | 0.0023 | 95% |
| V–F | 1.725 | 2 | 0.0016 | 0.0016 | 0.0017 | 0.0018 | 0.0020 | 0.0023 | 95% |
| V–F | 1.727 | 2 | 0.0016 | 0.0016 | 0.0017 | 0.0018 | 0.0020 | 0.0023 | 95% |
| V–F | 1.727 | 2 | 0.0016 | 0.0016 | 0.0017 | 0.0018 | 0.0020 | 0.0024 | 95% |
| V–F | 1.729 | 2 | 0.0016 | 0.0016 | 0.0017 | 0.0018 | 0.0020 | 0.0024 | 95% |
| V–F | 1.799 | 2 | 0.0022 | 0.0022 | 0.0023 | 0.0026 | 0.0032 | 0.0039 | 91% |
| V–F | 1.803 | 2 | 0.0021 | 0.0022 | 0.0023 | 0.0026 | 0.0031 | 0.0038 | 90% |
| V–F | 1.806 | 2 | 0.0022 | 0.0022 | 0.0023 | 0.0026 | 0.0032 | 0.0039 | 90% |
| V–F | 1.807 | 2 | 0.0022 | 0.0022 | 0.0023 | 0.0026 | 0.0032 | 0.0039 | 91% |
| V–F | 1.807 | 2 | 0.0022 | 0.0022 | 0.0024 | 0.0027 | 0.0033 | 0.0041 | 89% |
| V–F | 1.808 | 2 | 0.0022 | 0.0022 | 0.0024 | 0.0027 | 0.0034 | 0.0042 | 89% |
| V–F | 1.848 | 2 | 0.0022 | 0.0022 | 0.0023 | 0.0025 | 0.0031 | 0.0038 | 88% |
| V–F | 1.850 | 2 | 0.0022 | 0.0022 | 0.0023 | 0.0026 | 0.0031 | 0.0038 | 88% |
| V–F | 1.887 | 2 | 0.0024 | 0.0024 | 0.0025 | 0.0029 | 0.0037 | 0.0045 | 88% |
| V–F | 1.942 | 2 | 0.0027 | 0.0028 | 0.0032 | 0.0039 | 0.0051 | 0.0064 | 79% |
| V–F | 1.994 | 2 | 0.0029 | 0.0031 | 0.0036 | 0.0045 | 0.0060 | 0.0076 | 80% |
| V–F | 1.995 | 2 | 0.0029 | 0.0031 | 0.0036 | 0.0044 | 0.0059 | 0.0075 | 79% |
| Mn–F | 1.815 | 2 | 0.0021 | 0.0021 | 0.0021 | 0.0024 | 0.0029 | 0.0035 | 88% |
| Mn–F | 1.817 | 2 | 0.0021 | 0.0021 | 0.0022 | 0.0024 | 0.0029 | 0.0036 | 88% |
| Mn–F | 1.857 | 2 | 0.0023 | 0.0024 | 0.0026 | 0.0030 | 0.0038 | 0.0047 | 88% |
| Mn–F | 1.875 | 2 | 0.0024 | 0.0024 | 0.0027 | 0.0032 | 0.0041 | 0.0051 | 86% |
| Mn–F | 2.151 | 2 | 0.0042 | 0.0047 | 0.0066 | 0.0088 | 0.0125 | 0.0163 | 69% |
| Mn–F | 2.154 | 2 | 0.0042 | 0.0048 | 0.0067 | 0.0090 | 0.0127 | 0.0166 | 69% |
| Pd–F | 1.918 | 2 | 0.0019 | 0.0019 | 0.0020 | 0.0022 | 0.0027 | 0.0033 | 89% |
| Pd–F | 1.947 | 2 | 0.0020 | 0.0021 | 0.0023 | 0.0026 | 0.0033 | 0.0041 | 89% |
| Pd–F | 2.092 | 2 | 0.0026 | 0.0027 | 0.0031 | 0.0038 | 0.0051 | 0.0065 | 85% |
| Pd–F | 2.092 | 2 | 0.0025 | 0.0026 | 0.0031 | 0.0038 | 0.0051 | 0.0064 | 85% |
| Pd–F | 2.105 | 2 | 0.0026 | 0.0027 | 0.0032 | 0.0040 | 0.0054 | 0.0069 | 84% |
| Pd–F | 2.114 | 2 | 0.0027 | 0.0028 | 0.0033 | 0.0041 | 0.0056 | 0.0071 | 80% |
| Pd–F | 2.142 | 2 | 0.0028 | 0.0030 | 0.0036 | 0.0046 | 0.0063 | 0.0080 | 75% |
| Pd–F | 2.142 | 2 | 0.0028 | 0.0029 | 0.0036 | 0.0046 | 0.0062 | 0.0080 | 74% |
| Pd–F | 2.174 | 2 | 0.0031 | 0.0034 | 0.0045 | 0.0059 | 0.0082 | 0.0106 | 78% |
| Pd–F | 2.183 | 2 | 0.0033 | 0.0036 | 0.0048 | 0.0063 | 0.0088 | 0.0115 | 79% |
| Pd–F | 2.193 | 2 | 0.0033 | 0.0037 | 0.0050 | 0.0066 | 0.0093 | 0.0121 | 76% |
| Pd–F | 2.219 | 2 | 0.0035 | 0.0040 | 0.0055 | 0.0074 | 0.0105 | 0.0137 | 73% |

Where a shell is narrow, a measurement sees its thermal σ² and the static variance of its lengths added together. By kind, and split at any gap of over 0.2 Å, these are:

| Pair | Contacts in the primitive cell | Mean length (Å) | Static variance (Å²) | Thermal σ² at 20 K (Å²) | At 300 K | Range of lengths (Å) | Range of σ² at 300 K |
| --- | --- | --- | --- | --- | --- | --- | --- |
| V–F | 36 | 1.817 | 0.0076 | 0.0021 | 0.0026 | 1.723 to 1.995 | 0.0017 to 0.0045 |
| Mn–F from 1.81 Å | 8 | 1.841 | 0.0007 | 0.0022 | 0.0027 | 1.815 to 1.875 | 0.0024 to 0.0032 |
| Mn–F from 2.15 Å | 4 | 2.152 | 0.0000 | 0.0042 | 0.0089 | 2.151 to 2.154 | 0.0088 to 0.0090 |
| Pd–F | 24 | 2.110 | 0.0079 | 0.0028 | 0.0047 | 1.918 to 2.219 | 0.0022 to 0.0074 |

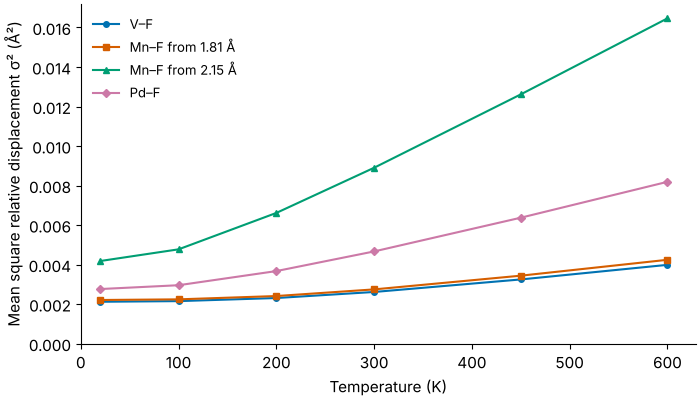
The mean σ² of each kind of near contact in S324. A stiff bond has a small value that rises slowly.

#### Pair distribution

Every pair within 13.5 Å adds a Gaussian of variance σ² at its distance. With ρᵢⱼ(r) the pairs of two elements per Å and per atom, each counted from both of its atoms, ρ the atoms per Å³ and w an element's weight, G(r) = Σ wᵢ·wⱼ·ρᵢⱼ(r)/(⟨w⟩²·r) − 4πr·ρ. Here ρ = 1/14.057. For X-rays w is taken as the atomic number, and for neutrons it is the natural element's scattering length in pymatgen's table. That length is negative for Mn and V, whose pairs with the other elements give negative peaks. At 300 K, in 1/Å²:

| r (Å) | X-rays | neutrons |
| --- | --- | --- |
| 1.20 | −1.07 | −1.07 |
| 1.30 | −1.16 | −1.16 |
| 1.40 | −1.25 | −1.25 |
| 1.50 | −1.34 | −1.34 |
| 1.60 | −1.40 | −1.43 |
| 1.70 | 1.03 | −1.80 |
| 1.80 | 2.65 | −2.78 |
| 1.90 | 1.57 | −1.63 |
| 2.00 | 0.30 | −1.05 |
| 2.10 | 2.01 | 0.34 |
| 2.20 | 0.85 | −0.36 |
| 2.30 | −1.19 | −1.18 |
| 2.40 | −1.36 | 0.41 |
| 2.50 | −0.68 | 3.23 |
| 2.60 | −0.60 | 3.72 |
| 2.70 | −1.04 | 2.43 |
| 2.80 | −1.26 | 1.87 |
| 2.90 | −1.28 | 1.96 |
| 3.00 | −1.37 | 1.76 |
| 3.10 | −1.55 | 1.01 |
| 3.20 | −1.70 | 0.05 |
| 3.30 | −1.69 | −0.70 |
| 3.40 | −1.31 | −0.72 |
| 3.50 | −0.04 | −0.94 |
| 3.60 | 3.99 | −0.89 |
| 3.70 | 6.11 | −1.34 |
| 3.80 | 2.20 | −1.52 |
| 3.90 | −0.81 | −1.92 |
| 4.00 | −1.51 | −2.41 |
| 4.10 | −1.43 | −2.29 |
| 4.20 | −1.00 | −1.80 |
| 4.30 | −0.32 | −1.24 |
| 4.40 | 0.48 | −0.46 |
| 4.50 | 1.04 | 0.56 |
| 4.60 | 1.03 | 1.43 |
| 4.70 | 0.64 | 1.89 |
| 4.80 | 0.12 | 2.00 |
| 4.90 | −0.69 | 1.77 |
| 5.00 | −1.64 | 1.28 |
| 5.10 | −2.31 | 0.78 |
| 5.20 | −2.49 | 0.53 |
| 5.30 | −1.90 | 0.68 |
| 5.40 | −0.85 | 0.95 |
| 5.50 | −0.29 | 0.77 |
| 5.60 | −0.21 | 0.12 |
| 5.70 | −0.12 | −0.67 |
| 5.80 | −0.03 | −1.28 |
| 5.90 | −0.02 | −1.47 |
| 6.00 | 0.27 | −1.31 |
| 6.10 | 0.89 | −1.03 |
| 6.20 | 1.67 | −0.78 |
| 6.30 | 2.35 | −0.58 |
| 6.40 | 2.16 | −0.43 |
| 6.50 | 0.73 | −0.34 |
| 6.60 | −0.75 | −0.26 |
| 6.70 | −1.33 | −0.21 |
| 6.80 | −1.14 | −0.18 |
| 6.90 | −0.46 | −0.06 |
| 7.00 | 0.61 | 0.29 |
| 7.10 | 2.02 | 0.85 |
| 7.20 | 3.43 | 1.52 |
| 7.30 | 4.12 | 2.18 |
| 7.40 | 3.59 | 2.46 |
| 7.50 | 1.53 | 1.88 |
| 7.60 | −0.48 | 0.81 |
| 7.70 | −1.28 | −0.09 |
| 7.80 | −1.59 | −0.60 |
| 7.90 | −1.86 | −0.79 |
| 8.00 | −1.83 | −0.73 |

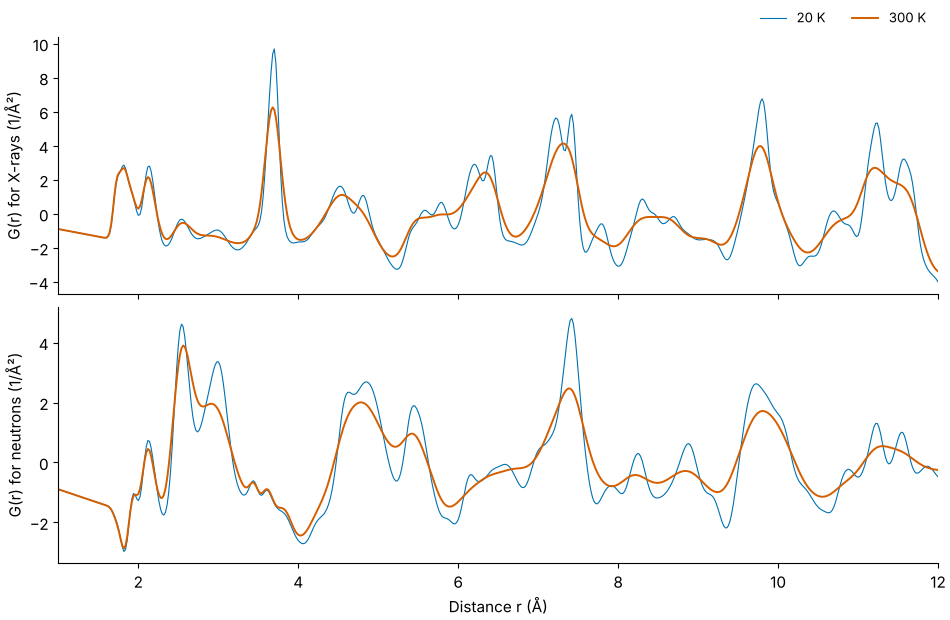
The reduced pair distribution function of S324 at 20 and 300 K, weighted for X-rays and for neutrons. The peaks' widths come from harmonic vibration alone, with no instrument's blur.

#### Kinetic energies and isotopes

An atom's kinetic energy K is half of its share of every mode's energy, and its mean force constant is its mass times its mean square angular frequency. K exceeds the classical 3kT/2 by an amount that, when hot, goes as the force constant over the mass, so among one element's sites the stiffest draws the heavy isotopes most. Modes too soft to count elsewhere are given their classical energy here. For a nominal isotope one unit heavier than the element's mean mass m, whether or not it has one, ln β = (K/kT − 3/2)/(m + 1), to first order in the mass. For the first site below at 300 K that is (49.442/25.852 − 1.5)/(19.00 + 1) = 20.63×10⁻³. Between two phases at equilibrium the difference of their 1000 ln β is the vibrational part of the fractionation, per thousand. In the heaviest elements the nucleus's size matters more.

| Element | Atoms | Nearest neighbour (Å) | K at 20 K (meV) | K at 300 K | K at 600 K | Force constant (N/m) | 1000 ln β at 300 K | At 600 K |
| --- | --- | --- | --- | --- | --- | --- | --- | --- |
| F | 2 | 1.725 | 29.334 | 49.442 | 83.476 | 186 | 20.63 | 5.73 |
| F | 2 | 1.723 | 29.523 | 49.538 | 83.533 | 188 | 20.81 | 5.78 |
| F | 2 | 1.729 | 28.469 | 48.988 | 83.236 | 179 | 19.75 | 5.49 |
| F | 2 | 1.727 | 28.828 | 49.126 | 83.316 | 181 | 20.02 | 5.57 |
| F | 2 | 1.815 | 28.935 | 47.540 | 82.239 | 145 | 16.95 | 4.53 |
| F | 2 | 1.918 | 29.775 | 47.935 | 82.439 | 151 | 17.71 | 4.72 |
| F | 2 | 1.806 | 29.698 | 48.052 | 82.506 | 153 | 17.94 | 4.79 |
| F | 2 | 1.807 | 29.813 | 48.025 | 82.488 | 152 | 17.89 | 4.77 |
| F | 2 | 1.947 | 30.483 | 48.153 | 82.532 | 153 | 18.13 | 4.81 |
| F | 2 | 1.857 | 29.678 | 47.732 | 82.309 | 146 | 17.32 | 4.60 |
| F | 2 | 1.807 | 29.294 | 47.798 | 82.369 | 149 | 17.45 | 4.65 |
| F | 2 | 1.799 | 29.237 | 47.784 | 82.360 | 148 | 17.42 | 4.65 |
| F | 2 | 1.887 | 29.444 | 47.672 | 82.274 | 145 | 17.20 | 4.56 |
| F | 2 | 1.875 | 29.850 | 47.855 | 82.381 | 149 | 17.56 | 4.67 |
| F | 2 | 1.724 | 29.575 | 49.525 | 83.523 | 187 | 20.79 | 5.77 |
| F | 2 | 1.727 | 29.057 | 49.177 | 83.342 | 182 | 20.11 | 5.60 |
| F | 2 | 1.817 | 28.881 | 47.467 | 82.196 | 143 | 16.81 | 4.49 |
| F | 2 | 1.808 | 29.367 | 47.830 | 82.388 | 149 | 17.51 | 4.67 |
| F | 2 | 1.803 | 29.606 | 47.971 | 82.462 | 151 | 17.78 | 4.74 |
| F | 2 | 1.850 | 29.611 | 47.955 | 82.457 | 151 | 17.75 | 4.74 |
| F | 2 | 1.848 | 29.704 | 48.090 | 82.537 | 154 | 18.01 | 4.82 |
| V | 1 | 1.723 | 36.605 | 53.157 | 85.538 | 672 | 10.71 | 2.97 |
| V | 1 | 1.729 | 33.336 | 50.823 | 84.188 | 557 | 8.97 | 2.47 |
| V | 2 | 1.724 | 36.431 | 53.007 | 85.446 | 664 | 10.60 | 2.94 |
| V | 2 | 1.727 | 33.616 | 51.083 | 84.348 | 571 | 9.16 | 2.53 |
| Mn | 2 | 1.815 | 27.924 | 47.461 | 82.219 | 417 | 6.00 | 1.61 |
| Pd | 2 | 2.092 | 15.035 | 41.429 | 78.918 | 232 | 0.95 | 0.25 |
| Pd | 1 | 2.092 | 15.541 | 41.618 | 79.017 | 249 | 1.02 | 0.26 |
| Pd | 1 | 1.918 | 20.842 | 44.312 | 80.499 | 508 | 1.99 | 0.53 |

### Limits

As a test, six supercells were drawn from the harmonic phonons' own distribution of displacements, with zero-point motion. This is the rms force that the harmonic constants miss in them, as a share of the whole, at the first of 100, 300 and 600 K where it passes 40%. The test's supercell is smaller than the phonons', and has harmonic constants of its own. A large share need not shift an element's mean frequency much.

| T (K) | All atoms of S324 | F | V | Mn | Pd |
| --- | --- | --- | --- | --- | --- |
| 600 | 49% | 53% | 46% | 34% | 37% |

The motion is harmonic, so the peaks are symmetric. These values have no error bar of their own. The potential has no spins, so magnetic order, its heat capacity and its coupling to the lattice are left out. In S324 49% of the rms force at 600 K isn't harmonic, so its values at that temperature and above are rough. No separate long-range electric term is added to the phonons, so the splitting of longitudinal from transverse optical modes is missing at Γ and rough near it.

## Thermoelectric transport in MnV3Pd2F21 (S324)

The bands are VASP's, in r²SCAN, with a Hubbard U where the polymorph has one.

The values are those of state S324, which stands for the polymorph. The bands, and any rates of scattering, are those of the calculation of the carriers.

### From the bands alone

The Seebeck coefficient S is the mean entropy that a carrier takes with it, over its charge. It depends on how the time between collisions changes with energy, and not on its size, so with few carriers, all of one kind, the bands nearly settle it. Rigid bands are filled to each doping. Two simple models show how much it hangs on the scattering: one time for all carriers, and a rate in proportion to the density of states, as sound waves give. σ/τ is the conductivity for each second of that one time. A mean S is tr(σS)/tr σ, in which each direction counts by its conductivity, so off-diagonal terms can put it outside the three entries shown. The second model's rate can turn the sign of S, which is that model's doing and no prediction. Where heat excites about as many carriers as the doping gives, electrons and holes cancel in S, which then hangs on the gap and on the ratio of their times.

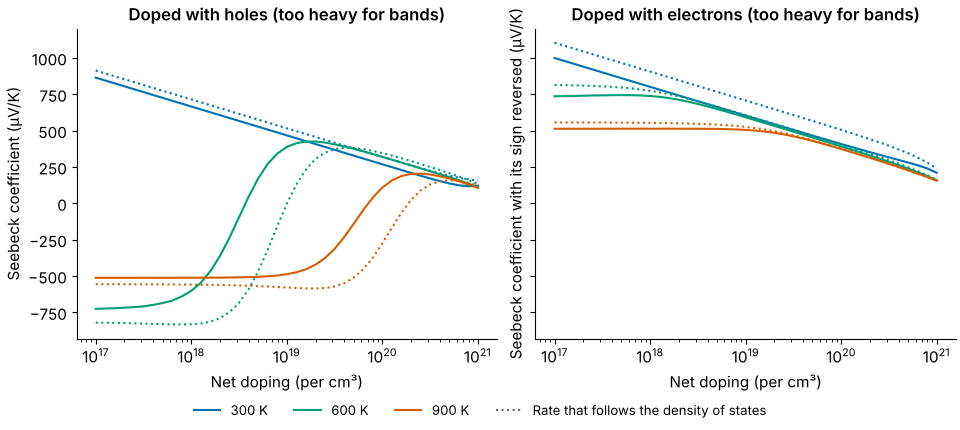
The Seebeck coefficient of MnV3Pd2F21 (S324) from its bands alone, for grains side by side. Solid lines give every carrier the same time between collisions, and dotted ones a rate of scattering in proportion to the density of states. Where the carriers are too heavy for bands, the values are only formal.

With holes, which are too heavy for band transport, so that these are formal values, BoltzTraP2's sums give the following, with S in μV/K:

| T (K) | Net doping per cm³ | Fermi level into the band (eV) | S xx | S yy | S zz | Mean S | Mean S in the second model | σ/τ (S/(m s)) |
| --- | --- | --- | --- | --- | --- | --- | --- | --- |
| 300 | 10¹⁷ | −0.241 | +909 | +835 | +828 | +864 | +913 | 2.79×10¹² |
| 300 | 3×10¹⁷ | −0.212 | +814 | +740 | +733 | +769 | +818 | 8.35×10¹² |
| 300 | 10¹⁸ | −0.181 | +710 | +636 | +629 | +666 | +714 | 2.78×10¹³ |
| 300 | 3×10¹⁸ | −0.153 | +616 | +542 | +535 | +571 | +620 | 8.34×10¹³ |
| 300 | 10¹⁹ | −0.122 | +512 | +438 | +430 | +467 | +516 | 2.77×10¹⁴ |
| 300 | 3×10¹⁹ | −0.093 | +418 | +342 | +335 | +372 | +422 | 8.21×10¹⁴ |
| 300 | 10²⁰ | −0.060 | +317 | +235 | +227 | +268 | +319 | 2.63×10¹⁵ |
| 300 | 3×10²⁰ | −0.028 | +232 | +133 | +120 | +175 | +228 | 7.02×10¹⁵ |
| 300 | 10²¹ | +0.026 | +181 | +33 | −27 | +121 | +156 | 1.76×10¹⁶ |
| 600 | 10¹⁷ | −0.388 | −769 | −340 | −171 | −726 | −821 | 2.67×10¹⁴ |
| 600 | 3×10¹⁷ | −0.381 | −761 | −290 | −104 | −710 | −827 | 2.37×10¹⁴ |
| 600 | 10¹⁸ | −0.358 | −693 | −92 | +109 | −602 | −832 | 1.71×10¹⁴ |
| 600 | 3×10¹⁸ | −0.315 | −292 | +288 | +379 | −129 | −701 | 1.29×10¹⁴ |
| 600 | 10¹⁹ | −0.256 | +351 | +439 | +431 | +387 | −4 | 2.33×10¹⁴ |
| 600 | 3×10¹⁹ | −0.198 | +433 | +379 | +355 | +409 | +369 | 6.40×10¹⁴ |
| 600 | 10²⁰ | −0.134 | +351 | +278 | +251 | +320 | +345 | 2.09×10¹⁵ |
| 600 | 3×10²⁰ | −0.071 | +255 | +182 | +150 | +225 | +255 | 6.08×10¹⁵ |
| 600 | 10²¹ | +0.018 | +129 | +76 | +29 | +112 | +133 | 1.91×10¹⁶ |
| 900 | 10¹⁷ | −0.387 | −530 | −230 | −205 | −512 | −556 | 4.33×10¹⁵ |
| 900 | 3×10¹⁷ | −0.386 | −530 | −228 | −202 | −512 | −557 | 4.30×10¹⁵ |
| 900 | 10¹⁸ | −0.384 | −530 | −221 | −193 | −512 | −559 | 4.18×10¹⁵ |
| 900 | 3×10¹⁸ | −0.377 | −530 | −200 | −166 | −509 | −564 | 3.87×10¹⁵ |
| 900 | 10¹⁹ | −0.354 | −520 | −121 | −72 | −488 | −579 | 3.02×10¹⁵ |
| 900 | 3×10¹⁹ | −0.302 | −402 | +79 | +114 | −330 | −575 | 2.00×10¹⁵ |
| 900 | 10²⁰ | −0.215 | +53 | +245 | +225 | +108 | −275 | 2.25×10¹⁵ |
| 900 | 3×10²⁰ | −0.123 | +203 | +201 | +165 | +200 | +121 | 5.34×10¹⁵ |
| 900 | 10²¹ | −0.001 | +113 | +100 | +52 | +107 | +124 | 1.56×10¹⁶ |

With four different tenths of the k-points left out of the fit, the mean S at 300 K and 10¹⁹ holes per cm³ is +466.9, +467.1, +467.2 and +467.4.

With electrons, which are too heavy for band transport, so that these are formal values, BoltzTraP2's sums give the following, with S in μV/K:

| T (K) | Net doping per cm³ | Fermi level into the band (eV) | S xx | S yy | S zz | Mean S | Mean S in the second model | σ/τ (S/(m s)) |
| --- | --- | --- | --- | --- | --- | --- | --- | --- |
| 300 | 10¹⁷ | −0.239 | −1081 | −825 | −826 | −999 | −1104 | 2.01×10¹³ |
| 300 | 3×10¹⁷ | −0.211 | −987 | −730 | −732 | −905 | −1010 | 6.03×10¹³ |
| 300 | 10¹⁸ | −0.180 | −883 | −626 | −628 | −801 | −906 | 2.01×10¹⁴ |
| 300 | 3×10¹⁸ | −0.151 | −788 | −531 | −533 | −706 | −811 | 6.04×10¹⁴ |
| 300 | 10¹⁹ | −0.120 | −684 | −427 | −429 | −603 | −707 | 2.01×10¹⁵ |
| 300 | 3×10¹⁹ | −0.091 | −589 | −331 | −333 | −509 | −612 | 6.06×10¹⁵ |
| 300 | 10²⁰ | −0.059 | −484 | −224 | −226 | −408 | −505 | 2.04×10¹⁶ |
| 300 | 3×10²⁰ | −0.026 | −383 | −116 | −122 | −320 | −401 | 6.42×10¹⁶ |
| 300 | 10²¹ | +0.029 | −226 | +55 | +13 | −210 | −238 | 3.46×10¹⁷ |
| 600 | 10¹⁷ | −0.387 | −772 | −384 | −235 | −736 | −813 | 3.01×10¹⁴ |
| 600 | 3×10¹⁷ | −0.380 | −773 | −424 | −298 | −742 | −805 | 3.41×10¹⁴ |
| 600 | 10¹⁸ | −0.357 | −758 | −505 | −445 | −738 | −774 | 5.16×10¹⁴ |
| 600 | 3×10¹⁸ | −0.314 | −700 | −528 | −532 | −687 | −706 | 1.17×10¹⁵ |
| 600 | 10¹⁹ | −0.254 | −603 | −452 | −474 | −591 | −607 | 3.70×10¹⁵ |
| 600 | 3×10¹⁹ | −0.197 | −508 | −359 | −384 | −497 | −512 | 1.11×10¹⁶ |
| 600 | 10²⁰ | −0.133 | −402 | −254 | −281 | −391 | −405 | 3.76×10¹⁶ |
| 600 | 3×10²⁰ | −0.070 | −299 | −154 | −187 | −290 | −302 | 1.19×10¹⁷ |
| 600 | 10²¹ | +0.017 | −161 | −48 | −104 | −158 | −162 | 4.74×10¹⁷ |
| 900 | 10¹⁷ | −0.394 | −529 | −232 | −208 | −513 | −556 | 4.36×10¹⁵ |
| 900 | 3×10¹⁷ | −0.394 | −529 | −234 | −210 | −513 | −555 | 4.40×10¹⁵ |
| 900 | 10¹⁸ | −0.391 | −529 | −241 | −220 | −513 | −553 | 4.52×10¹⁵ |
| 900 | 3×10¹⁸ | −0.384 | −527 | −258 | −244 | −513 | −547 | 4.90×10¹⁵ |
| 900 | 10¹⁹ | −0.362 | −514 | −306 | −317 | −505 | −525 | 6.46×10¹⁵ |
| 900 | 3×10¹⁹ | −0.310 | −468 | −344 | −394 | −464 | −471 | 1.23×10¹⁶ |
| 900 | 10²⁰ | −0.223 | −376 | −290 | −361 | −373 | −376 | 3.68×10¹⁶ |
| 900 | 3×10²⁰ | −0.133 | −278 | −200 | −282 | −276 | −277 | 1.10×10¹⁷ |
| 900 | 10²¹ | −0.020 | −156 | −101 | −209 | −156 | −154 | 3.64×10¹⁷ |

With four different tenths of the k-points left out of the fit, the mean S at 300 K and 10¹⁹ electrons per cm³ is −603.9, −604.0, −603.8 and −604.0.

### Limits

The error bar on a Seebeck coefficient from the bands alone is its largest change when a tenth of the k-points is left out of the fit. That covers the sampling alone, and not the functional or the model. Spin–orbit coupling is left out of S324, though heavy elements make up much of a band edge in the run that relaxed the cell, so that side's mass is uncertain. U − J is 2.5 eV on V d, as fixed by matching half of HSE06's gap in this compound; 2.5 eV on Mn d, as fixed by matching half of HSE06's gap in this compound; 2.5 eV on Pd d, as fixed by matching half of HSE06's gap in this compound. The moments were started opposed, as in the lowest of the calculated orders, and the cell ended with 6.0 μB. That state is kept at every temperature. That parts the two spins' edges by 583 meV for holes and 60 meV for electrons. Once heat disorders the moments both spins would count alike, which can double a band's effective density of states and add up to (k/e) ln 2 to the size of its Seebeck coefficient. Any open shell's filling is the one in which the run settled, and wasn't compared with others. No power factor is given. Moments that heat has disordered would scatter the carriers and change their bands, which this calculation leaves out. The holes are so heavy that they may hop, and the Seebeck coefficient of a band then doesn't apply. The electrons are so heavy that they may hop, and the Seebeck coefficient of a band then doesn't apply. The bands are taken as rigid, and as they are at 0 K. Whether the crystal can be doped so far, or survives these temperatures, isn't decided here.

## Field gradients and hyperfine fields at the nuclei of MnV3Pd2F21, polymorph S324

A nucleus with a spin above 1/2 isn't spherical, so its energy depends on its direction in the gradient of the electric field at its site. That gradient is a traceless tensor, zero at a cubic site, and comes mostly from the atom's own p and d electrons close to the nucleus. It is therefore a sensitive mark of how a site is bonded. Its principal values are ordered so that |Vxx| ≤ |Vyy| ≤ |Vzz|, and it is described by Vzz and the asymmetry η = |Vxx − Vyy|/|Vzz|. The sign of Vzz means little where η is near 1.

VASP finds the tensor from the all-electron density that the PAW method rebuilds inside each atom. The structures are held as they were relaxed in r²SCAN+rVV10, and the dispersion term, which hardly touches the density, is left out here. Each run is made in r²SCAN+U and again in LAK, a meta-GGA of another design, and the difference is the error bar. Each functional has its own zero of total energy, so the two energies can't be compared. The bar shows how far a value hangs on the functional, and leaves out the error of the structure, vibrations and spin–orbit coupling. Like atoms' values are averaged. A gradient under 0.005×10²¹ V/m² is within the numerical noise, and gets no η or coupling.

The coupling C_Q = eQVzz/h sets the levels of H = h C_Q [3Iz² − I(I + 1) + η(Ix² − Iy²)]/(4I(2I − 1)), whose transitions in no magnetic field are the lines of quadrupole resonance. Nuclear constants, which are inputs: ⁵¹V, spin 7/2, Q = -52 mb; ⁵⁵Mn, spin 5/2, Q = 330 mb. The usual NMR nuclei of F have no quadrupole moment, so their gradients split no NMR line.

In a magnet, the spin density at and around a nucleus gives it a field. The contact part has a share from the valence electrons and one from the core, which their exchange polarises. VASP estimates the core's share afterwards, and in PBE whatever the valence's functional. The field at an ion with a large moment also hangs strongly on how exchange is treated, so it is far less sure than the change between two meta-GGAs says. The core here is only what the PAW file freezes, so a semicore s shell that the file treats as valence counts in the valence share. The two shares have opposite signs at an ion with a large moment. The dipolar part, from the spin density round the nucleus, is a traceless tensor, of which the principal value of largest size is given. The orbital part is left out.

Polymorph S324 has the space group P-1 and 54 atoms in its cell.

Spins in S324 are collinear and opposed, as relaxed, which need not be the lowest order, though one or more runs here ended with 14 μB in the cell, where the relaxation had 12.0; in VPdF6 are parallel (ferromagnetic), as relaxed, which need not be the lowest order; in MnPdF6 are parallel (ferromagnetic), as relaxed, which need not be the lowest order; in MnF3 are parallel (ferromagnetic), as relaxed, which need not be the lowest order. U − J is 2.5 eV on V (set by half of HSE06's gap), 2.5 eV on Mn (set by half of HSE06's gap) and 2.5 eV on Pd (set by half of HSE06's gap), in r²SCAN and LAK alike. The orbitals' filling isn't controlled, so a shell that can be filled in several ways need not be in the lowest, or in the same one in every run. There is no Hubbard U in VF5, since metals and phases without spin get none, so a comparison between a phase with it and one without mixes two methods, which ± leaves out.

For reference, VPdF6, VF5, MnPdF6 and MnF3 are relaxed in the same way and put through the same calculation, but for the U. They made up the lowest mixture of competing phases at 0 K in the learned potential of the structure search. DFT may favour another mixture, so a sample that split could hold other phases, with other spectra.

Values at Pd are in VASP's tables but aren't used, since they hang on shells that this calculation treats poorly.

### MnV3Pd2F21, polymorph S324

Within 0.02 Å its space group is P-1, and its cell of 54 atoms has these vectors in Å, which fix x, y and z: a₁ = (7.3758, 0.0000, 0.0000); a₂ = (0.0018, 11.0626, 0.0000); a₃ = (3.6703, 5.2894, 9.1831). Each atom's number in VASP's tables for this cell (a supercell has its own), its site and its fractional coordinates are:

```
  1 F1    0.75857 0.24617 0.98264
  2 F2    0.91026 0.42096 0.68841
  3 F3    0.93523 0.89358 0.68667
  4 F4    0.73130 0.78341 0.98186
  5 F5    0.85905 0.13113 0.74340
  6 F6    0.78191 0.55169 0.91032
  7 F7    0.15204 0.71135 0.84300
  8 F8    0.16143 0.95585 0.82590
  9 F9    0.48600 0.56012 0.14589
 10 F10   0.46979 0.78646 0.19218
 11 F11   0.51254 0.95892 0.81384
 12 F12   0.50677 0.72357 0.82808
 13 F13   0.18884 0.11552 0.49763
 14 F14   0.19045 0.88734 0.46815
 15 F15   0.40511 0.91675 0.64048
 16 F15   0.59489 0.08325 0.35952
 17 F16   0.54969 0.56099 0.35364
 18 F16   0.45032 0.43901 0.64636
 19 F17   0.51590 0.79602 0.41282
 20 F17   0.48410 0.20398 0.58718
 21 F18   0.82262 0.37572 0.51328
 22 F19   0.82820 0.61844 0.49260
 23 F20   0.16248 0.22344 0.81918
 24 F21   0.15315 0.44090 0.84470
 25 F18   0.17738 0.62428 0.48672
 26 F19   0.17181 0.38156 0.50740
 27 F20   0.83752 0.77656 0.18082
 28 F21   0.84685 0.55910 0.15530
 29 F2    0.08974 0.57904 0.31159
 30 F1    0.24143 0.75383 0.01736
 31 F4    0.26870 0.21659 0.01814
 32 F3    0.06477 0.10642 0.31333
 33 F6    0.21809 0.44831 0.08968
 34 F5    0.14095 0.86887 0.25660
 35 F11   0.48746 0.04108 0.18616
 36 F12   0.49323 0.27643 0.17192
 37 F13   0.81116 0.88448 0.50237
 38 F14   0.80955 0.11266 0.53185
 39 F7    0.84796 0.28865 0.15700
 40 F8    0.83857 0.04415 0.17410
 41 F9    0.51401 0.43988 0.85411
 42 F10   0.53021 0.21353 0.80782
 43 V1    0.00000 0.50000 0.50000
 44 V2    0.00000 0.00000 0.50000
 45 V3    0.66757 0.16469 0.17160
 46 V4    0.66480 0.66893 0.16666
 47 V3    0.33243 0.83531 0.82840
 48 V4    0.33521 0.33107 0.83334
 49 Mn1   0.66929 0.16644 0.66765
 50 Mn1   0.33071 0.83356 0.33235
 51 Pd1   0.17176 0.16592 0.66092
 52 Pd1   0.82824 0.83408 0.33908
 53 Pd2   0.00000 0.50000 0.00000
 54 Pd3   0.50000 0.50000 0.00000
```

| Site | Atoms in the cell | Neighbours (within 1.2 times either atom's nearest, as they are or scaled by covalent radii, with no atom but hydrogen between; a cation among anions lists only those) |
| --- | --- | --- |
| F1 | 2 | 1 V at 1.74 Å |
| F2 | 2 | 1 V at 1.73 Å |
| F3 | 2 | 1 V at 1.74 Å |
| F4 | 2 | 1 V at 1.73 Å |
| F5 | 2 | 1 Mn at 1.82 Å; 1 Pd at 2.14 Å |
| F6 | 2 | 2 Pd at 1.94–2.11 Å |
| F7 | 2 | 1 V at 1.82 Å; 1 Pd at 2.16 Å |
| F8 | 2 | 1 V at 1.83 Å; 1 Pd at 2.16 Å |
| F9 | 2 | 1 V at 1.93 Å; 1 Pd at 2.01 Å |
| F10 | 2 | 1 Mn at 1.87 Å; 1 V at 1.98 Å |
| F11 | 2 | 1 V at 1.82 Å; 1 Mn at 2.12 Å |
| F12 | 2 | 1 V at 1.78 Å; 1 Pd at 2.30 Å |
| F13 | 2 | 1 V at 1.88 Å; 1 Pd at 2.12 Å |
| F14 | 2 | 1 Mn at 1.89 Å; 1 V at 1.94 Å |
| F15 | 2 | 1 V at 1.74 Å |
| F16 | 2 | 1 V at 1.74 Å |
| F17 | 2 | 1 Mn at 1.82 Å; 1 Pd at 2.14 Å |
| F18 | 2 | 1 V at 1.82 Å; 1 Mn at 2.14 Å |
| F19 | 2 | 1 V at 1.82 Å; 1 Pd at 2.19 Å |
| F20 | 2 | 1 V at 1.84 Å; 1 Pd at 2.13 Å |
| F21 | 2 | 1 V at 1.82 Å; 1 Pd at 2.13 Å |
| V1 | 1 | 6 F at 1.73–1.82 Å |
| V2 | 1 | 6 F at 1.74–1.94 Å |
| V3 | 2 | 6 F at 1.74–1.83 Å |
| V4 | 2 | 6 F at 1.73–1.98 Å |
| Mn1 | 2 | 6 F at 1.82–2.14 Å |
| Pd1 | 2 | 6 F at 2.12–2.19 Å |
| Pd2 | 1 | 6 F at 2.11–2.16 Å |
| Pd3 | 1 | 6 F at 1.94–2.30 Å |

The main run is in r²SCAN+U, on a 4×3×3 mesh of k-points. Its settings, its last cycles and its gradients are:

```
ENCUT = 600
LASPH = True
EDIFF = 1.08e-05
ISMEAR = 0
SIGMA = 0.03
ISPIN = 2
LDAU = True
LDAUL = -1 2 2 2
LDAUU = 0.0 2.5 2.5 2.5
METAGGA = R2SCAN
LEFG = True
LHYPERFINE = True
NGYROMAG = 1 1 1 1

       N       E                     dE             d eps       ncg     rms          rms(c)
DAV:  26    -0.467260295676E+03   -0.73354E-04   -0.12979E-04 27765   0.167E-01    0.390E-02
DAV:  27    -0.467260333654E+03   -0.37978E-04   -0.22207E-04 40830   0.617E-02    0.259E-02
DAV:  28    -0.467260343729E+03   -0.10075E-04   -0.76763E-06 16545   0.294E-02
   1 F= -.46726034E+03 E0= -.46726034E+03  d E =-.304919E-43  mag=    11.9998

Electric field gradients (V/A^2)
---------------------------------------------------------------------
 ion       V_xx      V_yy      V_zz      V_xy      V_xz      V_yz
---------------------------------------------------------------------
   1     -23.617   -20.762    44.379     0.182     8.695     5.737
   2     -22.221   -21.745    43.966     0.859     0.718     6.805
   3     -14.812   -13.071    27.883    -9.909     5.004    -5.235
   4     -21.848   -15.122    36.970    -4.428    -7.341    -6.627
   5     134.830   -90.306   -44.524    -0.497    23.292    -4.862
   6     182.928  -141.573   -41.354     6.765   -73.204   -15.249
   7       6.635    39.923   -46.558    66.585   -19.224   -47.714
   8       6.287    35.151   -41.438   -67.314    11.700   -44.090
   9     -49.753    48.346     1.407    72.950    27.827   119.399
  10     -28.499    37.020    -8.521   -68.401   -33.942    70.698
  11       8.016    34.019   -42.035    70.806   -17.380   -32.385
  12       0.785    32.251   -33.036   -64.295     9.100   -41.443
  13     -11.864    21.626    -9.762    76.118    12.476    51.576
  14     -26.761    39.760   -12.999   -76.864   -33.880    64.918
  15     -24.065   -22.000    46.066     2.348    -0.684     5.664
  16     -24.065   -22.000    46.066     2.348    -0.684     5.664
  17     -21.284   -16.064    37.348     4.170     8.196    -9.862
  18     -21.284   -16.064    37.348     4.170     8.196    -9.862
  19     132.781   -90.018   -42.763     4.798    32.489    -5.303
  20     132.781   -90.018   -42.763     4.798    32.489    -5.303
  21       8.626    36.756   -45.382    65.351   -14.307   -34.570
  22       7.512    39.635   -47.148   -68.440    14.468   -41.367
  23     -12.287    21.636    -9.349    82.702    20.297    49.599
  24     -14.536    22.467    -7.931   -83.672   -18.972    48.884
  25       8.626    36.756   -45.382    65.351   -14.307   -34.570
  26       7.512    39.635   -47.148   -68.440    14.468   -41.367
  27     -12.287    21.636    -9.349    82.702    20.297    49.599
  28     -14.536    22.467    -7.931   -83.672   -18.972    48.884
  29     -22.221   -21.745    43.966     0.859     0.718     6.805
  30     -23.617   -20.762    44.379     0.182     8.695     5.737
  31     -21.848   -15.122    36.970    -4.428    -7.341    -6.627
  32     -14.812   -13.071    27.883    -9.909     5.004    -5.235
  33     182.928  -141.573   -41.354     6.765   -73.204   -15.249
  34     134.830   -90.306   -44.524    -0.497    23.292    -4.862
  35       8.016    34.019   -42.035    70.806   -17.380   -32.385
  36       0.785    32.251   -33.036   -64.295     9.100   -41.443
  37     -11.864    21.626    -9.762    76.118    12.476    51.576
  38     -26.761    39.760   -12.999   -76.864   -33.880    64.918
  39       6.635    39.923   -46.558    66.585   -19.224   -47.714
  40       6.287    35.151   -41.438   -67.314    11.700   -44.090
  41     -49.753    48.346     1.407    72.950    27.827   119.399
  42     -28.499    37.020    -8.521   -68.401   -33.942    70.698
  43      44.145    36.059   -80.204     1.343    -2.049    -5.678
  44       7.627    14.453   -22.080   -37.329    -2.227    -1.835
  45      40.345    35.715   -76.060     6.764    -7.662    -4.488
  46       3.121    14.402   -17.522    -6.880     0.883    -8.506
  47      40.345    35.715   -76.060     6.764    -7.662    -4.488
  48       3.121    14.402   -17.522    -6.880     0.883    -8.506
  49       2.254    -4.339     2.085    -5.091     7.824    10.134
  50       2.254    -4.339     2.085    -5.091     7.824    10.134
  51      -5.073     1.836     3.236   -14.664     2.397   -51.312
  52      -5.073     1.836     3.236   -14.664     2.397   -51.312
  53     -13.971     1.649    12.322    12.147   -15.268   -37.388
  54     -19.992     7.738    12.254     9.935     9.586   -17.436
```

For an error bar it is repeated in LAK+U, on a 4×3×3 mesh of k-points. Its settings, its last cycles and its gradients are:

```
ENCUT = 600
LASPH = True
EDIFF = 1.08e-05
ISMEAR = 0
SIGMA = 0.03
ISPIN = 2
LDAU = True
LDAUL = -1 2 2 2
LDAUU = 0.0 2.5 2.5 2.5
METAGGA = LAK
LEFG = True
LHYPERFINE = True
NGYROMAG = 1 1 1 1

       N       E                     dE             d eps       ncg     rms          rms(c)
DAV:  44    -0.101891269966E+03    0.75521E-04   -0.14046E-04 27705   0.114E-01    0.591E-02
DAV:  45    -0.101891262088E+03    0.78784E-05   -0.14410E-04 34125   0.756E-02    0.456E-02
DAV:  46    -0.101891261591E+03    0.49669E-06   -0.33716E-05 22215   0.455E-02
   1 F= -.10189126E+03 E0= -.10189126E+03  d E =-.140830E-14  mag=    14.0027

Electric field gradients (V/A^2)
---------------------------------------------------------------------
 ion       V_xx      V_yy      V_zz      V_xy      V_xz      V_yz
---------------------------------------------------------------------
   1     -23.433   -21.181    44.614     0.446     8.318     5.552
   2     -22.049   -22.170    44.219     1.146     0.691     6.725
   3     -14.000   -13.162    27.162   -10.091     5.460    -5.215
   4     -20.777   -14.977    35.754    -4.751    -6.492    -6.561
   5     124.829   -83.115   -41.713    -0.272    22.667    -5.158
   6     172.870  -132.820   -40.050     6.567   -72.411   -14.331
   7       8.253    38.399   -46.652    63.865   -17.963   -43.437
   8       7.969    33.984   -41.953   -64.674    10.614   -40.150
   9     -47.009    45.497     1.512    68.261    26.791   112.387
  10     -26.822    35.387    -8.565   -63.612   -32.251    65.781
  11       8.523    32.655   -41.178    68.437   -16.739   -30.085
  12       2.000    31.214   -33.214   -61.853     8.095   -38.369
  13      -9.580    19.079    -9.499    72.356    12.954    45.957
  14     -25.483    37.365   -11.882   -73.013   -31.960    60.081
  15     -24.010   -22.486    46.495     2.522    -0.213     5.595
  16     -24.010   -22.486    46.495     2.522    -0.213     5.595
  17     -20.244   -16.016    36.259     4.437     7.391    -9.493
  18     -20.244   -16.016    36.259     4.437     7.391    -9.493
  19     123.021   -82.941   -40.080     4.591    31.272    -5.321
  20     123.021   -82.941   -40.080     4.591    31.272    -5.321
  21       8.986    35.655   -44.640    63.254   -13.785   -32.429
  22       9.018    37.954   -46.971   -65.710    13.410   -37.441
  23     -10.804    19.604    -8.800    77.626    19.002    44.663
  24     -12.422    20.040    -7.618   -78.318   -17.509    43.708
  25       8.986    35.655   -44.640    63.254   -13.785   -32.429
  26       9.018    37.954   -46.971   -65.710    13.410   -37.441
  27     -10.804    19.604    -8.800    77.626    19.002    44.663
  28     -12.422    20.040    -7.618   -78.318   -17.509    43.708
  29     -22.049   -22.170    44.219     1.146     0.691     6.725
  30     -23.433   -21.181    44.614     0.446     8.318     5.552
  31     -20.777   -14.977    35.754    -4.751    -6.492    -6.561
  32     -14.000   -13.162    27.162   -10.091     5.460    -5.215
  33     172.870  -132.820   -40.050     6.567   -72.411   -14.331
  34     124.829   -83.115   -41.713    -0.272    22.667    -5.158
  35       8.523    32.655   -41.178    68.437   -16.739   -30.085
  36       2.000    31.214   -33.214   -61.853     8.095   -38.369
  37      -9.580    19.079    -9.499    72.356    12.954    45.957
  38     -25.483    37.365   -11.882   -73.013   -31.960    60.081
  39       8.253    38.399   -46.652    63.865   -17.963   -43.437
  40       7.969    33.984   -41.953   -64.674    10.614   -40.150
  41     -47.009    45.497     1.512    68.261    26.791   112.387
  42     -26.822    35.387    -8.565   -63.612   -32.251    65.781
  43      43.790    35.868   -79.658     1.880    -1.775    -5.660
  44       5.731    11.594   -17.325   -35.476    -8.651     1.696
  45      40.020    35.553   -75.573     7.001    -7.515    -4.635
  46       1.988    12.822   -14.810    -6.657     0.541    -7.619
  47      40.020    35.553   -75.573     7.001    -7.515    -4.635
  48       1.988    12.822   -14.810    -6.657     0.541    -7.619
  49       3.665    -5.328     1.663    -5.432     8.526    10.484
  50       3.665    -5.328     1.663    -5.432     8.526    10.484
  51      -6.765     5.337     1.428   -14.851     1.997   -49.078
  52      -6.765     5.337     1.428   -14.851     1.997   -49.078
  53     -14.005     3.112    10.893    13.499   -14.114   -35.718
  54      -8.797     2.678     6.120    13.239     4.364    -2.860
```

In r²SCAN, every nucleus was given a gyromagnetic ratio of 1 MHz/T, so a coupling in MHz, times half of the cell's moment of 12.000 μB, is a field in tesla.

```
Fermi contact (isotropic) hyperfine coupling parameter (MHz)
 -------------------------------------------------------------
  ion      A_pw      A_1PS     A_1AE     A_1c      A_tot
 -------------------------------------------------------------
   1       0.014     0.014     0.026    -0.012     0.026
   2       0.009     0.009     0.015    -0.008     0.015
   3       0.135     0.135     0.169    -0.121     0.169
   4       0.127     0.127     0.160    -0.115     0.160
   5       0.246     0.246     1.271    -0.165     1.272
   6       0.192     0.192     1.166    -0.119     1.166
   7       0.165     0.164     1.031    -0.100     1.031
   8       0.169     0.169     0.984    -0.107     0.984
   9       0.021     0.021     0.190    -0.009     0.190
  10       0.030     0.029     0.242    -0.014     0.242
  11       0.106     0.106     0.878    -0.051     0.878
  12       0.197     0.197     0.936    -0.137     0.936
  13       0.144     0.144     0.806    -0.093     0.806
  14       0.019     0.019     0.207    -0.006     0.207
  15       0.019     0.019     0.034    -0.016     0.034
  16       0.019     0.019     0.034    -0.016     0.034
  17       0.121     0.121     0.147    -0.109     0.147
  18       0.121     0.121     0.147    -0.109     0.147
  19       0.245     0.244     1.295    -0.162     1.296
  20       0.245     0.244     1.295    -0.162     1.296
  21       0.104     0.104     0.831    -0.053     0.831
  22       0.148     0.148     0.977    -0.087     0.977
  23       0.127     0.127     0.846    -0.075     0.846
  24       0.123     0.123     0.863    -0.069     0.863
  25       0.104     0.104     0.831    -0.053     0.831
  26       0.148     0.148     0.977    -0.087     0.977
  27       0.127     0.127     0.846    -0.075     0.846
  28       0.123     0.123     0.863    -0.069     0.863
  29       0.009     0.009     0.015    -0.008     0.015
  30       0.014     0.014     0.026    -0.012     0.026
  31       0.127     0.127     0.160    -0.115     0.160
  32       0.135     0.135     0.169    -0.121     0.169
  33       0.192     0.192     1.166    -0.119     1.166
  34       0.246     0.246     1.271    -0.165     1.272
  35       0.106     0.106     0.878    -0.051     0.878
  36       0.197     0.197     0.936    -0.137     0.936
  37       0.144     0.144     0.806    -0.093     0.806
  38       0.019     0.019     0.207    -0.006     0.207
  39       0.165     0.164     1.031    -0.100     1.031
  40       0.169     0.169     0.984    -0.107     0.984
  41       0.021     0.021     0.190    -0.009     0.190
  42       0.030     0.029     0.242    -0.014     0.242
  43       0.120     0.120     0.359    -0.182     0.359
  44      -1.940    -1.938    -1.538     3.001    -1.540
  45       0.100     0.100     0.321    -0.152     0.321
  46      -1.910    -1.908    -1.439     2.955    -1.441
  47       0.100     0.100     0.321    -0.152     0.321
  48      -1.910    -1.908    -1.439     2.955    -1.441
  49       8.591     8.588    10.716   -14.374    10.719
  50       8.591     8.588    10.716   -14.374    10.719
  51       2.056     2.065    -8.389    -2.400    -8.398
  52       2.056     2.065    -8.389    -2.400    -8.398
  53       2.022     2.031    -8.413    -2.363    -8.422
  54       1.091     1.096     0.030    -1.245     0.025

Dipolar hyperfine coupling parameters (MHz)
 ---------------------------------------------------------------------
  ion      A_xx      A_yy      A_zz      A_xy      A_xz      A_yz
 ---------------------------------------------------------------------
   1       0.002     0.014    -0.016    -0.001     0.004     0.007
   2       0.002     0.026    -0.028     0.009    -0.002     0.001
   3       0.010     0.037    -0.047    -0.016    -0.011     0.012
   4      -0.016     0.016    -0.000     0.010    -0.032     0.010
   5      -0.044     0.001     0.042    -0.018    -0.453    -0.024
   6       0.002    -0.220     0.218    -0.006     0.269    -0.090
   7      -0.146     0.040     0.106     0.073    -0.079    -0.244
   8      -0.137     0.004     0.132    -0.062     0.085    -0.248
   9      -0.130     0.059     0.071     0.102     0.003     0.113
  10      -0.005     0.007    -0.002    -0.016     0.001    -0.148
  11      -0.079     0.047     0.032     0.058    -0.059    -0.143
  12      -0.185     0.049     0.136    -0.075     0.088    -0.302
  13      -0.289    -0.002     0.291     0.218     0.102     0.333
  14      -0.025    -0.021     0.046    -0.034     0.005    -0.093
  15       0.008     0.030    -0.037     0.011    -0.004     0.016
  16       0.008     0.030    -0.037     0.011    -0.004     0.016
  17      -0.017     0.042    -0.024    -0.037     0.029    -0.019
  18      -0.017     0.042    -0.024    -0.037     0.029    -0.019
  19       0.030     0.005    -0.035     0.015    -0.454    -0.038
  20       0.030     0.005    -0.035     0.015    -0.454    -0.038
  21      -0.083     0.040     0.043     0.051    -0.059    -0.154
  22      -0.113     0.068     0.045    -0.068     0.071    -0.229
  23      -0.258     0.020     0.238     0.209     0.089     0.285
  24      -0.280     0.034     0.247    -0.238    -0.102     0.289
  25      -0.083     0.040     0.043     0.051    -0.059    -0.154
  26      -0.113     0.068     0.045    -0.068     0.071    -0.229
  27      -0.258     0.020     0.238     0.209     0.089     0.285
  28      -0.280     0.034     0.247    -0.238    -0.102     0.289
  29       0.002     0.026    -0.028     0.009    -0.002     0.001
  30       0.002     0.014    -0.016    -0.001     0.004     0.007
  31      -0.016     0.016    -0.000     0.010    -0.032     0.010
  32       0.010     0.037    -0.047    -0.016    -0.011     0.012
  33       0.002    -0.220     0.218    -0.006     0.269    -0.090
  34      -0.044     0.001     0.042    -0.018    -0.453    -0.024
  35      -0.079     0.047     0.032     0.058    -0.059    -0.143
  36      -0.185     0.049     0.136    -0.075     0.088    -0.302
  37      -0.289    -0.002     0.291     0.218     0.102     0.333
  38      -0.025    -0.021     0.046    -0.034     0.005    -0.093
  39      -0.146     0.040     0.106     0.073    -0.079    -0.244
  40      -0.137     0.004     0.132    -0.062     0.085    -0.248
  41      -0.130     0.059     0.071     0.102     0.003     0.113
  42      -0.005     0.007    -0.002    -0.016     0.001    -0.148
  43       0.041     0.018    -0.060     0.013    -0.012    -0.027
  44      -0.846    -0.776     1.622    -0.058     0.397    -0.379
  45       0.030     0.007    -0.038     0.019    -0.004    -0.010
  46      -0.908    -0.689     1.597    -0.029     0.082    -0.581
  47       0.030     0.007    -0.038     0.019    -0.004    -0.010
  48      -0.908    -0.689     1.597    -0.029     0.082    -0.581
  49      -1.250     0.827     0.423     0.461    -0.830    -1.141
  50      -1.250     0.827     0.423     0.461    -0.830    -1.141
  51       0.133    -0.129    -0.004     0.001     0.105     0.068
  52       0.133    -0.129    -0.004     0.001     0.105     0.068
  53       0.030    -0.009    -0.021    -0.135    -0.202    -0.021
  54      -1.594     0.923     0.671    -0.903     1.370    -1.626
```

In LAK, every nucleus was given a gyromagnetic ratio of 1 MHz/T, so a coupling in MHz, times half of the cell's moment of 14.003 μB, is a field in tesla.

```
Fermi contact (isotropic) hyperfine coupling parameter (MHz)
 -------------------------------------------------------------
  ion      A_pw      A_1PS     A_1AE     A_1c      A_tot
 -------------------------------------------------------------
   1       0.011     0.011     0.023    -0.009     0.023
   2       0.007     0.007     0.014    -0.006     0.014
   3      -0.116    -0.116    -0.163     0.103    -0.163
   4       0.117     0.116     0.167    -0.104     0.167
   5       0.226     0.225     1.180    -0.150     1.180
   6       0.158     0.157     1.014    -0.094     1.015
   7       0.142     0.142     0.906    -0.085     0.906
   8       0.146     0.146     0.869    -0.092     0.869
   9       0.009     0.009     0.130    -0.001     0.130
  10       0.034     0.034     0.238    -0.019     0.238
  11       0.103     0.103     0.810    -0.053     0.810
  12       0.175     0.175     0.856    -0.120     0.855
  13       0.250     0.250     1.016    -0.183     1.016
  14       0.093     0.093     0.397    -0.067     0.397
  15       0.015     0.015     0.032    -0.012     0.032
  16       0.015     0.015     0.032    -0.012     0.032
  17       0.111     0.111     0.158    -0.099     0.158
  18       0.111     0.111     0.158    -0.099     0.158
  19       0.225     0.225     1.202    -0.148     1.203
  20       0.225     0.225     1.202    -0.148     1.203
  21       0.103     0.103     0.776    -0.055     0.776
  22       0.129     0.129     0.867    -0.075     0.867
  23       0.106     0.106     0.716    -0.061     0.716
  24       0.101     0.101     0.722    -0.057     0.722
  25       0.103     0.103     0.776    -0.055     0.776
  26       0.129     0.129     0.867    -0.075     0.867
  27       0.106     0.106     0.716    -0.061     0.716
  28       0.101     0.101     0.722    -0.057     0.722
  29       0.007     0.007     0.014    -0.006     0.014
  30       0.011     0.011     0.023    -0.009     0.023
  31       0.117     0.116     0.167    -0.104     0.167
  32      -0.116    -0.116    -0.163     0.103    -0.163
  33       0.158     0.157     1.014    -0.094     1.015
  34       0.226     0.225     1.180    -0.150     1.180
  35       0.103     0.103     0.810    -0.053     0.810
  36       0.175     0.175     0.856    -0.120     0.855
  37       0.250     0.250     1.016    -0.183     1.016
  38       0.093     0.093     0.397    -0.067     0.397
  39       0.142     0.142     0.906    -0.085     0.906
  40       0.146     0.146     0.869    -0.092     0.869
  41       0.009     0.009     0.130    -0.001     0.130
  42       0.034     0.034     0.238    -0.019     0.238
  43       0.099     0.099     0.308    -0.150     0.308
  44       1.729     1.728     1.990    -2.658     1.992
  45       0.082     0.082     0.274    -0.124     0.274
  46      -1.664    -1.662    -1.653     2.561    -1.655
  47       0.082     0.082     0.274    -0.124     0.274
  48      -1.664    -1.662    -1.653     2.561    -1.655
  49       7.425     7.418    10.547   -12.364    10.553
  50       7.425     7.418    10.547   -12.364    10.553
  51       1.811     1.816    -6.299    -2.082    -6.305
  52       1.811     1.816    -6.299    -2.082    -6.305
  53       1.782     1.787    -6.316    -2.050    -6.321
  54       0.966     0.969     0.336    -1.087     0.334

Dipolar hyperfine coupling parameters (MHz)
 ---------------------------------------------------------------------
  ion      A_xx      A_yy      A_zz      A_xy      A_xz      A_yz
 ---------------------------------------------------------------------
   1      -0.000     0.009    -0.009    -0.000     0.003     0.005
   2      -0.001     0.025    -0.024     0.008    -0.002    -0.000
   3      -0.008     0.004     0.004     0.017     0.005    -0.003
   4      -0.016     0.011     0.004     0.008    -0.028     0.009
   5      -0.021    -0.009     0.029    -0.013    -0.364    -0.015
   6       0.010    -0.177     0.167    -0.009     0.231    -0.072
   7      -0.123     0.030     0.093     0.059    -0.062    -0.206
   8      -0.114    -0.001     0.115    -0.049     0.072    -0.204
   9      -0.105     0.037     0.068     0.089     0.007     0.085
  10      -0.017     0.007     0.010    -0.018    -0.007    -0.108
  11      -0.075     0.040     0.036     0.052    -0.058    -0.132
  12      -0.157     0.038     0.119    -0.060     0.069    -0.258
  13      -0.123     0.098     0.026    -0.088     0.030     0.340
  14       0.059     0.023    -0.082     0.108    -0.022    -0.063
  15       0.018     0.016    -0.034     0.009    -0.001     0.013
  16       0.018     0.016    -0.034     0.009    -0.001     0.013
  17      -0.016     0.037    -0.021    -0.029     0.025    -0.016
  18      -0.016     0.037    -0.021    -0.029     0.025    -0.016
  19       0.049    -0.007    -0.042     0.011    -0.364    -0.032
  20       0.049    -0.007    -0.042     0.011    -0.364    -0.032
  21      -0.083     0.044     0.040     0.044    -0.054    -0.145
  22      -0.097     0.063     0.034    -0.055     0.059    -0.192
  23      -0.218     0.016     0.202     0.182     0.079     0.237
  24      -0.233     0.025     0.208    -0.204    -0.087     0.237
  25      -0.083     0.044     0.040     0.044    -0.054    -0.145
  26      -0.097     0.063     0.034    -0.055     0.059    -0.192
  27      -0.218     0.016     0.202     0.182     0.079     0.237
  28      -0.233     0.025     0.208    -0.204    -0.087     0.237
  29      -0.001     0.025    -0.024     0.008    -0.002    -0.000
  30      -0.000     0.009    -0.009    -0.000     0.003     0.005
  31      -0.016     0.011     0.004     0.008    -0.028     0.009
  32      -0.008     0.004     0.004     0.017     0.005    -0.003
  33       0.010    -0.177     0.167    -0.009     0.231    -0.072
  34      -0.021    -0.009     0.029    -0.013    -0.364    -0.015
  35      -0.075     0.040     0.036     0.052    -0.058    -0.132
  36      -0.157     0.038     0.119    -0.060     0.069    -0.258
  37      -0.123     0.098     0.026    -0.088     0.030     0.340
  38       0.059     0.023    -0.082     0.108    -0.022    -0.063
  39      -0.123     0.030     0.093     0.059    -0.062    -0.206
  40      -0.114    -0.001     0.115    -0.049     0.072    -0.204
  41      -0.105     0.037     0.068     0.089     0.007     0.085
  42      -0.017     0.007     0.010    -0.018    -0.007    -0.108
  43       0.032     0.024    -0.056     0.009    -0.012    -0.024
  44       0.750     0.726    -1.476     0.032    -0.289     0.330
  45       0.027     0.002    -0.029     0.015    -0.005    -0.008
  46      -0.780    -0.604     1.384    -0.023     0.067    -0.488
  47       0.027     0.002    -0.029     0.015    -0.005    -0.008
  48      -0.780    -0.604     1.384    -0.023     0.067    -0.488
  49      -1.070     0.714     0.356     0.387    -0.720    -0.958
  50      -1.070     0.714     0.356     0.387    -0.720    -0.958
  51       0.103    -0.100    -0.002     0.012     0.079     0.104
  52       0.103    -0.100    -0.002     0.012     0.079     0.104
  53       0.018    -0.011    -0.008    -0.112    -0.139     0.007
  54      -1.364     0.788     0.577    -0.731     1.117    -1.306
```

At Mn1, atom 49 of the table, the tensor's principal values are 4.65, 11.38 and -16.03 V/Å². As 1 V/Å² is 10²⁰ V/m², Vzz = -1.603×10²¹ V/m², and η = |0.465 − (1.138)|/1.603 = 0.42. Its coupling is C_Q = eQVzz/h = 0.02418 × (330) × (-1.603) = -12.788 MHz.

| Site | Atoms | Vzz (10²¹ V/m²) | η |
| --- | --- | --- | --- |
| F1 | 2 | +4.596 ± 0.011 | 0.08 ± 0.02 |
| F2 | 2 | +4.467 ± 0.023 | 0.04 ± 0.02 |
| F3 | 2 | +2.945 ± 0.053 | 0.62 ± 0.02 |
| F4 | 2 | +3.856 ± 0.137 | 0.32 ± 0.01 |
| F5 | 2 | +13.781 ± 0.995 | 0.32 ± 0.01 |
| F6 | 2 | +20.505 ± 0.955 | 0.40 ± 0.02 |
| F7 | 2 | +10.788 ± 0.514 | 0.30 ± <0.01 |
| F8 | 2 | +10.186 ± 0.451 | 0.35 ± 0.01 |
| F9 | 2 | +17.157 ± 1.001 | 0.30 ± 0.01 |
| F10 | 2 | +12.552 ± 0.815 | 0.19 ± 0.01 |
| F11 | 2 | +10.203 ± 0.374 | 0.14 ± 0.01 |
| F12 | 2 | +9.439 ± 0.407 | 0.38 ± <0.01 |
| F13 | 2 | +10.367 ± 0.680 | 0.58 ± 0.01 |
| F14 | 2 | +12.798 ± 0.774 | 0.23 ± 0.01 |
| F15 | 2 | +4.654 ± 0.041 | 0.11 ± <0.01 |
| F16 | 2 | +4.000 ± 0.134 | 0.30 ± 0.01 |
| F17 | 2 | +13.866 ± 0.979 | 0.31 ± 0.01 |
| F18 | 2 | +9.853 ± 0.333 | 0.23 ± 0.01 |
| F19 | 2 | +10.523 ± 0.480 | 0.29 ± <0.01 |
| F20 | 2 | +11.114 ± 0.808 | 0.51 ± 0.01 |
| F21 | 2 | +11.092 ± 0.857 | 0.54 ± 0.01 |
| V1 | 1 | -8.051 ± 0.055 | 0.10 ± <0.01 |
| V2 | 1 | +4.853 ± 0.345 | 0.15 ± 0.15 |
| V3 | 2 | -7.671 ± 0.049 | 0.19 ± 0.01 |
| V4 | 2 | -1.968 ± 0.211 | 0.98 ± 0.06 |
| Mn1 | 2 | -1.603 ± 0.119 | 0.42 ± 0.02 |

| Site | Nucleus | C_Q (MHz) | Lines with no applied or hyperfine field (MHz) |
| --- | --- | --- | --- |
| V1 | ⁵¹V | +10.12 ± 0.07 | 0.75, 1.44, 2.17 |
| V2 | ⁵¹V | -6.10 ± 0.43 | 0.47, 0.86, 1.30 |
| V3 | ⁵¹V | +9.64 ± 0.06 | 0.78, 1.35, 2.06 |
| V4 | ⁵¹V | +2.47 ± 0.26 | 0.46, 0.33, 0.48 |
| Mn1 | ⁵⁵Mn | -12.79 ± 0.95 | 2.26, 3.72 |

A contact field is the valence coupling A_tot and the core's A_1c together. The table's values are r²SCAN's, but for its last column. At Mn1 the field is (10.719 + (-14.374)) × 6.000 = -21.93 T. A negative field opposes the cell's net magnetic moment. Moments are those inside a sphere round each atom.
In S324 the two functionals ended in different spin orders, so near the spins that differ ± shows that, and not an error of the functional.

| Site | Moment (μB) | Valence part (T) | Core part (T) | Contact field (T) | Largest dipolar part (T) | Contact field in LAK (T) |
| --- | --- | --- | --- | --- | --- | --- |
| F1 | +0.004 | +0.16 | -0.07 | +0.08 ± 0.01 | -0.11 | +0.10 |
| F2 | +0.002 | +0.09 | -0.05 | +0.04 ± 0.01 | +0.17 | +0.06 |
| F3 | +0.039 | +1.01 | -0.73 | +0.29 ± 0.71 | -0.30 | -0.42 |
| F4 | +0.037 | +0.96 | -0.69 | +0.27 ± 0.17 | -0.27 | +0.44 |
| F5 | +0.058 | +7.63 | -0.99 | +6.64 ± 0.57 | -2.75 | +7.21 |
| F6 | +0.044 | +7.00 | -0.71 | +6.28 ± 0.17 | +2.46 | +6.45 |
| F7 | +0.039 | +6.19 | -0.60 | +5.59 ± 0.16 | +2.06 | +5.75 |
| F8 | +0.041 | +5.90 | -0.64 | +5.26 ± 0.18 | +2.08 | +5.44 |
| F9 | +0.004 | +1.14 | -0.05 | +1.09 ± 0.18 | +1.17 | +0.90 |
| F10 | +0.005 | +1.45 | -0.08 | +1.37 ± 0.17 | +0.91 | +1.53 |
| F11 | +0.023 | +5.27 | -0.31 | +4.96 ± 0.34 | +1.24 | +5.30 |
| F12 | +0.050 | +5.62 | -0.82 | +4.79 ± 0.35 | +2.52 | +5.15 |
| F13 | +0.036 | +4.84 | -0.56 | +4.28 ± 1.55 | +3.35 | +5.83 |
| F14 | +0.002 | +1.24 | -0.04 | +1.21 ± 1.10 | +0.69 | +2.31 |
| F15 | +0.005 | +0.20 | -0.10 | +0.11 ± 0.03 | -0.25 | +0.14 |
| F16 | +0.035 | +0.88 | -0.65 | +0.23 ± 0.19 | +0.42 | +0.41 |
| F17 | +0.058 | +7.78 | -0.97 | +6.80 ± 0.58 | -2.75 | +7.39 |
| F18 | +0.023 | +4.99 | -0.32 | +4.67 ± 0.38 | +1.29 | +5.05 |
| F19 | +0.035 | +5.86 | -0.52 | +5.34 ± 0.21 | +1.85 | +5.55 |
| F20 | +0.031 | +5.08 | -0.45 | +4.63 ± 0.04 | +2.91 | +4.59 |
| F21 | +0.029 | +5.18 | -0.41 | +4.76 ± 0.11 | +3.07 | +4.66 |
| V1 | +0.047 | +2.15 | -1.09 | +1.06 ± 0.04 | -0.41 | +1.11 |
| V2 | -0.753 | -9.24 | +18.01 | +8.77 ± 13.43 | +10.46 | -4.66 |
| V3 | +0.040 | +1.93 | -0.91 | +1.01 ± 0.04 | +0.25 | +1.05 |
| V4 | -0.742 | -8.65 | +17.73 | +9.08 ± 2.74 | +10.43 | +6.34 |
| Mn1 | +3.288 | +64.31 | -86.24 | -21.93 ± 9.25 | +12.16 | -12.68 |

### VPdF6, a competing phase

Within 0.02 Å its space group is P-1, and its cell of 8 atoms has these vectors in Å, which fix x, y and z: a₁ = (4.9318, 0.0007, 0.0094); a₂ = (-2.4244, 4.3018, -0.0119); a₃ = (-0.0148, -2.8447, 4.6715). Each atom's number in VASP's tables for this cell (a supercell has its own), its site and its fractional coordinates are:

```
  1 F1    0.22402 0.15460 0.76729
  2 F2    0.92480 0.54681 0.76763
  3 F3    0.61684 0.84030 0.77038
  4 F3    0.38316 0.15970 0.22962
  5 F2    0.07520 0.45319 0.23237
  6 F1    0.77598 0.84540 0.23271
  7 V1    0.00000 0.00000 0.00000
  8 Pd1   0.50000 0.00000 0.50000
```

| Site | Atoms in the cell | Neighbours (within 1.2 times either atom's nearest, as they are or scaled by covalent radii, with no atom but hydrogen between; a cation among anions lists only those) |
| --- | --- | --- |
| F1 | 2 | 1 V at 1.87 Å; 1 Pd at 2.14 Å |
| F2 | 2 | 1 V at 1.83 Å; 1 Pd at 2.16 Å |
| F3 | 2 | 1 V at 1.84 Å; 1 Pd at 2.15 Å |
| V1 | 1 | 6 F at 1.83–1.87 Å |
| Pd1 | 1 | 6 F at 2.14–2.16 Å |

The main run is in r²SCAN+U, on a 6×6×5 mesh of k-points. Its settings, its last cycles and its gradients are:

```
ENCUT = 600
LASPH = True
EDIFF = 1.6e-06
ISMEAR = 0
SIGMA = 0.03
ISPIN = 2
LDAU = True
LDAUL = -1 2 2
LDAUU = 0.0 2.5 2.5
METAGGA = R2SCAN
LEFG = True
LHYPERFINE = True
NGYROMAG = 1 1 1

       N       E                     dE             d eps       ncg     rms          rms(c)
DAV:  40    -0.733439337897E+02   -0.21561E-05   -0.92518E-05 20508   0.797E-02    0.800E-03
DAV:  41    -0.733439357846E+02   -0.19949E-05   -0.13570E-05 15594   0.335E-02    0.637E-03
DAV:  42    -0.733439363799E+02   -0.59530E-06   -0.14498E-06  9568   0.181E-02
   1 F= -.73343936E+02 E0= -.73343936E+02  d E =-.113204E-14  mag=     3.0000

Electric field gradients (V/A^2)
---------------------------------------------------------------------
 ion       V_xx      V_yy      V_zz      V_xy      V_xz      V_yz
---------------------------------------------------------------------
   1      -1.767   -10.688    12.455    44.033   -68.918   -39.726
   2     -28.415    30.949    -2.534    -8.543    -0.842    83.440
   3      23.138   -21.165    -1.973   -34.471    74.428   -27.016
   4      23.138   -21.165    -1.973   -34.471    74.428   -27.016
   5     -28.415    30.949    -2.534    -8.543    -0.842    83.440
   6      -1.767   -10.688    12.455    44.033   -68.918   -39.726
   7     -44.442    -5.907    50.349    24.818    29.397    65.043
   8     -11.419    14.120    -2.702     2.071    16.595     7.510
```

For an error bar it is repeated in LAK+U, on a 6×6×5 mesh of k-points. Its settings, its last cycles and its gradients are:

```
ENCUT = 600
LASPH = True
EDIFF = 1.6e-06
ISMEAR = 0
SIGMA = 0.03
ISPIN = 2
LDAU = True
LDAUL = -1 2 2
LDAUU = 0.0 2.5 2.5
METAGGA = LAK
LEFG = True
LHYPERFINE = True
NGYROMAG = 1 1 1

       N       E                     dE             d eps       ncg     rms          rms(c)
DAV:  41    -0.394958431455E+01   -0.46074E-05   -0.99828E-05 18818   0.764E-02    0.333E-03
DAV:  42    -0.394958335456E+01    0.95998E-06   -0.26443E-05 14302   0.522E-02    0.226E-03
DAV:  43    -0.394958206573E+01    0.12888E-05   -0.77065E-06 11572   0.244E-02
   1 F= -.39495821E+01 E0= -.39495821E+01  d E =-.106564E-92  mag=     3.0000

Electric field gradients (V/A^2)
---------------------------------------------------------------------
 ion       V_xx      V_yy      V_zz      V_xy      V_xz      V_yz
---------------------------------------------------------------------
   1      -3.577    -8.726    12.304    41.716   -63.511   -37.211
   2     -26.610    28.736    -2.127    -9.545    -2.113    77.492
   3      22.971   -21.057    -1.914   -31.872    69.875   -23.847
   4      22.971   -21.057    -1.914   -31.872    69.875   -23.847
   5     -26.610    28.736    -2.127    -9.545    -2.113    77.492
   6      -3.577    -8.726    12.304    41.716   -63.511   -37.211
   7     -45.895    -4.750    50.645    24.040    28.400    66.007
   8     -10.966    13.699    -2.734     2.264    16.237     7.250
```

In r²SCAN, every nucleus was given a gyromagnetic ratio of 1 MHz/T, so a coupling in MHz, times half of the cell's moment of 3.000 μB, is a field in tesla.

```
Fermi contact (isotropic) hyperfine coupling parameter (MHz)
 -------------------------------------------------------------
  ion      A_pw      A_1PS     A_1AE     A_1c      A_tot
 -------------------------------------------------------------
   1       0.972     0.971     4.354    -0.689     4.355
   2       0.631     0.631     3.996    -0.380     3.996
   3       0.714     0.713     4.038    -0.458     4.039
   4       0.714     0.713     4.038    -0.458     4.039
   5       0.631     0.631     3.996    -0.380     3.996
   6       0.972     0.971     4.354    -0.689     4.355
   7       8.208     8.201     9.436   -12.657     9.443
   8       8.312     8.347   -34.086    -9.702   -34.121

Dipolar hyperfine coupling parameters (MHz)
 ---------------------------------------------------------------------
  ion      A_xx      A_yy      A_zz      A_xy      A_xz      A_yz
 ---------------------------------------------------------------------
   1       1.613    -1.041    -0.571    -0.635    -1.130    -0.070
   2      -0.586     0.561     0.024     0.971     0.396     0.663
   3      -0.684     0.604     0.081    -0.373     0.342    -1.308
   4      -0.684     0.604     0.081    -0.373     0.342    -1.308
   5      -0.586     0.561     0.024     0.971     0.396     0.663
   6       1.613    -1.041    -0.571    -0.635    -1.130    -0.070
   7       3.087     0.583    -3.670    -1.255    -1.993    -4.609
   8      -0.130    -0.228     0.358    -0.061    -0.247    -0.062
```

In LAK, every nucleus was given a gyromagnetic ratio of 1 MHz/T, so a coupling in MHz, times half of the cell's moment of 3.000 μB, is a field in tesla.

```
Fermi contact (isotropic) hyperfine coupling parameter (MHz)
 -------------------------------------------------------------
  ion      A_pw      A_1PS     A_1AE     A_1c      A_tot
 -------------------------------------------------------------
   1       0.987     0.986     4.663    -0.687     4.665
   2       0.630     0.629     4.151    -0.370     4.151
   3       0.724     0.724     4.243    -0.456     4.244
   4       0.724     0.724     4.243    -0.456     4.244
   5       0.630     0.629     4.151    -0.370     4.151
   6       0.987     0.986     4.663    -0.687     4.665
   7       8.281     8.273    11.505   -12.700    11.512
   8       8.517     8.541   -30.179    -9.800   -30.203

Dipolar hyperfine coupling parameters (MHz)
 ---------------------------------------------------------------------
  ion      A_xx      A_yy      A_zz      A_xy      A_xz      A_yz
 ---------------------------------------------------------------------
   1       1.571    -1.013    -0.558    -0.617    -1.088    -0.088
   2      -0.567     0.536     0.031     0.947     0.393     0.651
   3      -0.674     0.588     0.086    -0.351     0.331    -1.273
   4      -0.674     0.588     0.086    -0.351     0.331    -1.273
   5      -0.567     0.536     0.031     0.947     0.393     0.651
   6       1.571    -1.013    -0.558    -0.617    -1.088    -0.088
   7       3.164     0.503    -3.667    -1.223    -1.933    -4.649
   8      -0.083    -0.257     0.340    -0.068    -0.282    -0.074
```

At V1, atom 7 of the table, the tensor's principal values are -46.21, -56.78 and 102.99 V/Å². As 1 V/Å² is 10²⁰ V/m², Vzz = 10.299×10²¹ V/m², and η = |-4.621 − (-5.678)|/10.299 = 0.10. Its coupling is C_Q = eQVzz/h = 0.02418 × (-52) × (10.299) = -12.950 MHz.

| Site | Atoms | Vzz (10²¹ V/m²) | η |
| --- | --- | --- | --- |
| F1 | 2 | +10.481 ± 0.736 | 0.24 ± 0.01 |
| F2 | 2 | +9.971 ± 0.675 | 0.43 ± 0.01 |
| F3 | 2 | +10.166 ± 0.655 | 0.28 ± <0.01 |
| V1 | 1 | +10.299 ± 0.068 | 0.10 ± <0.01 |

| Site | Nucleus | C_Q (MHz) | Lines with no applied or hyperfine field (MHz) |
| --- | --- | --- | --- |
| V1 | ⁵¹V | -12.95 ± 0.09 | 0.96, 1.84, 2.77 |

A contact field is the valence coupling A_tot and the core's A_1c together. The table's values are r²SCAN's, but for its last column. At V1 the field is (9.443 + (-12.657)) × 1.500 = -4.82 T. A negative field opposes the cell's net magnetic moment. Moments are those inside a sphere round each atom.

| Site | Moment (μB) | Valence part (T) | Core part (T) | Contact field (T) | Largest dipolar part (T) | Contact field in LAK (T) |
| --- | --- | --- | --- | --- | --- | --- |
| F1 | +0.061 | +6.53 | -1.03 | +5.50 ± 0.47 | +3.28 | +5.97 |
| F2 | +0.037 | +5.99 | -0.57 | +5.42 ± 0.25 | +2.27 | +5.67 |
| F3 | +0.043 | +6.06 | -0.69 | +5.37 ± 0.31 | +2.67 | +5.68 |
| V1 | +0.835 | +14.16 | -18.99 | -4.82 ± 3.04 | -10.74 | -1.78 |

### VF5, a competing phase

Within 0.02 Å its space group is Pnma, and its cell of 48 atoms has these vectors in Å, which fix x, y and z: a₁ = (0.0000, -5.3660, 0.0000); a₂ = (-7.3365, 0.0000, 0.0000); a₃ = (0.0000, 0.0000, -15.7828). Each atom's number in VASP's tables for this cell (a supercell has its own), its site and its fractional coordinates are:

```
  1 F1    0.98652 0.60826 0.37785
  2 F1    0.48652 0.39174 0.62215
  3 F1    0.51348 0.10826 0.12215
  4 F1    0.01348 0.89174 0.87785
  5 F1    0.01348 0.39174 0.62215
  6 F1    0.51348 0.60826 0.37785
  7 F1    0.48652 0.89174 0.87785
  8 F1    0.98652 0.10826 0.12215
  9 F2    0.25000 0.75856 0.03680
 10 F2    0.75000 0.24144 0.96320
 11 F2    0.25000 0.25856 0.46320
 12 F2    0.75000 0.74144 0.53680
 13 F3    0.25000 0.52137 0.22268
 14 F3    0.75000 0.47863 0.77732
 15 F3    0.25000 0.02137 0.27732
 16 F3    0.75000 0.97863 0.72268
 17 F4    0.01318 0.47243 0.08413
 18 F4    0.51318 0.52757 0.91587
 19 F4    0.48682 0.97243 0.41587
 20 F4    0.98682 0.02757 0.58413
 21 F4    0.98682 0.52757 0.91587
 22 F4    0.48682 0.47243 0.08413
 23 F4    0.51318 0.02757 0.58413
 24 F4    0.01318 0.97243 0.41587
 25 F5    0.00096 0.77191 0.16788
 26 F5    0.50096 0.22809 0.83212
 27 F5    0.49904 0.27191 0.33212
 28 F5    0.99904 0.72809 0.66788
 29 F5    0.99904 0.22809 0.83212
 30 F5    0.49904 0.77191 0.16788
 31 F5    0.50096 0.72809 0.66788
 32 F5    0.00096 0.27191 0.33212
 33 F6    0.75000 0.85539 0.04326
 34 F6    0.25000 0.14461 0.95674
 35 F6    0.75000 0.35539 0.45674
 36 F6    0.25000 0.64461 0.54326
 37 F7    0.75000 0.98046 0.25057
 38 F7    0.25000 0.01953 0.74943
 39 F7    0.75000 0.48046 0.24943
 40 F7    0.25000 0.51954 0.75057
 41 V1    0.25000 0.53989 0.64154
 42 V1    0.75000 0.46011 0.35846
 43 V1    0.25000 0.03989 0.85846
 44 V1    0.75000 0.96011 0.14154
 45 V2    0.75000 0.89465 0.62052
 46 V2    0.25000 0.10535 0.37948
 47 V2    0.75000 0.39465 0.87948
 48 V2    0.25000 0.60535 0.12052
```

| Site | Atoms in the cell | Neighbours (within 1.2 times either atom's nearest, as they are or scaled by covalent radii, with no atom but hydrogen between; a cation among anions lists only those) |
| --- | --- | --- |
| F1 | 8 | 1 V at 1.70 Å |
| F2 | 4 | 1 V at 1.73 Å |
| F3 | 4 | 1 V at 1.73 Å |
| F4 | 8 | 1 V at 1.70 Å |
| F5 | 8 | 2 V at 1.96–1.97 Å |
| F6 | 4 | 1 V at 1.73 Å |
| F7 | 4 | 1 V at 1.73 Å |
| V1 | 4 | 6 F at 1.70–1.97 Å |
| V2 | 4 | 6 F at 1.70–1.96 Å |

The main run is in r²SCAN, on a 4×3×2 mesh of k-points. Its settings, its last cycles and its gradients are:

```
ENCUT = 600
LASPH = True
EDIFF = 9.6e-06
ISMEAR = 0
SIGMA = 0.03
METAGGA = R2SCAN
LEFG = True

       N       E                     dE             d eps       ncg     rms          rms(c)
DAV:   7    -0.393600548855E+03    0.24314E-03   -0.65106E-04 10328   0.359E-01    0.379E-02
DAV:   8    -0.393600570410E+03   -0.21554E-04   -0.21504E-04  9312   0.884E-02    0.243E-02
DAV:   9    -0.393600563073E+03    0.73370E-05   -0.88502E-06  3656   0.622E-02
   1 F= -.39360056E+03 E0= -.39360056E+03  d E =-.508845E-30

Electric field gradients (V/A^2)
---------------------------------------------------------------------
 ion       V_xx      V_yy      V_zz      V_xy      V_xz      V_yz
---------------------------------------------------------------------
   1      16.810    20.936   -37.746    45.273    14.586    13.205
   2      16.810    20.936   -37.746   -45.273    14.586   -13.205
   3      16.810    20.936   -37.746   -45.273   -14.586    13.205
   4      16.810    20.936   -37.746    45.273   -14.586   -13.205
   5      16.810    20.936   -37.746    45.273    14.586    13.205
   6      16.810    20.936   -37.746   -45.273    14.586   -13.205
   7      16.810    20.936   -37.746   -45.273   -14.586    13.205
   8      16.810    20.936   -37.746    45.273   -14.586   -13.205
   9     -22.596   -31.796    54.392     0.000   -48.305     0.000
  10     -22.596   -31.796    54.392    -0.000   -48.305     0.000
  11     -22.596   -31.796    54.392     0.000    48.305     0.000
  12     -22.596   -31.796    54.392     0.000    48.305     0.000
  13      -3.430   -32.136    35.567    -0.000   -57.139    -0.000
  14      -3.430   -32.136    35.567     0.000   -57.139    -0.000
  15      -3.430   -32.136    35.567     0.000    57.139     0.000
  16      -3.430   -32.136    35.567    -0.000    57.139     0.000
  17       5.401    21.527   -26.928    40.006    27.631    23.845
  18       5.401    21.527   -26.928   -40.006    27.631   -23.845
  19       5.401    21.527   -26.928   -40.006   -27.631    23.845
  20       5.401    21.527   -26.928    40.006   -27.631   -23.845
  21       5.401    21.527   -26.928    40.006    27.631    23.845
  22       5.401    21.527   -26.928   -40.006    27.631   -23.845
  23       5.401    21.527   -26.928   -40.006   -27.631    23.845
  24       5.401    21.527   -26.928    40.006   -27.631   -23.845
  25      21.993    49.808   -71.800   -86.779    12.092   -11.398
  26      21.993    49.808   -71.800    86.779    12.092    11.398
  27      21.993    49.808   -71.800    86.779   -12.092   -11.398
  28      21.993    49.808   -71.800   -86.779   -12.092    11.398
  29      21.993    49.808   -71.800   -86.779    12.092   -11.398
  30      21.993    49.808   -71.800    86.779    12.092    11.398
  31      21.993    49.808   -71.800    86.779   -12.092   -11.398
  32      21.993    49.808   -71.800   -86.779   -12.092    11.398
  33     -42.907   -31.917    74.823     0.000    25.622    -0.000
  34     -42.907   -31.917    74.823    -0.000    25.622    -0.000
  35     -42.907   -31.917    74.823     0.000   -25.622    -0.000
  36     -42.907   -31.917    74.823     0.000   -25.622     0.000
  37     -33.225   -33.581    66.805    -0.000    39.254     0.000
  38     -33.225   -33.581    66.805     0.000    39.254    -0.000
  39     -33.225   -33.581    66.805     0.000   -39.254     0.000
  40     -33.225   -33.581    66.805     0.000   -39.254     0.000
  41      34.517    28.562   -63.079    -0.000    29.459    -0.000
  42      34.517    28.562   -63.079     0.000    29.459     0.000
  43      34.517    28.562   -63.079    -0.000   -29.459     0.000
  44      34.517    28.562   -63.079    -0.000   -29.459    -0.000
  45      12.941    27.645   -40.586     0.000   -49.983     0.000
  46      12.941    27.645   -40.586     0.000   -49.983     0.000
  47      12.941    27.645   -40.586    -0.000    49.983     0.000
  48      12.941    27.645   -40.586     0.000    49.983     0.000
```

For an error bar it is repeated in LAK, on a 4×3×2 mesh of k-points. Its settings, its last cycles and its gradients are:

```
ENCUT = 600
LASPH = True
EDIFF = 9.6e-06
ISMEAR = 0
SIGMA = 0.03
METAGGA = LAK
LEFG = True

       N       E                     dE             d eps       ncg     rms          rms(c)
DAV:   9    -0.222220272964E+03   -0.18582E-04   -0.25865E-05  4320   0.787E-02    0.201E-02
DAV:  10    -0.222220295320E+03   -0.22357E-04   -0.15692E-05  3648   0.607E-02    0.465E-03
DAV:  11    -0.222220294131E+03    0.11894E-05   -0.12228E-05  3624   0.335E-02
   1 F= -.22222029E+03 E0= -.22222029E+03  d E =-.104674E-44

Electric field gradients (V/A^2)
---------------------------------------------------------------------
 ion       V_xx      V_yy      V_zz      V_xy      V_xz      V_yz
---------------------------------------------------------------------
   1      16.580    21.039   -37.619    45.432    14.469    13.393
   2      16.580    21.039   -37.619   -45.432    14.469   -13.393
   3      16.580    21.039   -37.619   -45.432   -14.469    13.393
   4      16.580    21.039   -37.619    45.432   -14.469   -13.393
   5      16.580    21.039   -37.619    45.432    14.469    13.393
   6      16.580    21.039   -37.619   -45.432    14.469   -13.393
   7      16.580    21.039   -37.619   -45.432   -14.469    13.393
   8      16.580    21.039   -37.619    45.432   -14.469   -13.393
   9     -21.121   -32.151    53.272     0.000   -47.553     0.000
  10     -21.121   -32.151    53.272     0.000   -47.553     0.000
  11     -21.121   -32.151    53.272     0.000    47.553     0.000
  12     -21.121   -32.151    53.272     0.000    47.553     0.000
  13      -3.346   -32.760    36.105    -0.000   -55.820    -0.000
  14      -3.346   -32.760    36.105    -0.000   -55.820    -0.000
  15      -3.346   -32.760    36.105     0.000    55.820     0.000
  16      -3.346   -32.760    36.105    -0.000    55.820     0.000
  17       5.180    21.635   -26.815    40.067    27.332    24.003
  18       5.180    21.635   -26.815   -40.067    27.332   -24.003
  19       5.180    21.635   -26.815   -40.067   -27.332    24.003
  20       5.180    21.635   -26.815    40.067   -27.332   -24.003
  21       5.180    21.635   -26.815    40.067    27.332    24.003
  22       5.180    21.635   -26.815   -40.067    27.332   -24.003
  23       5.180    21.635   -26.815   -40.067   -27.332    24.003
  24       5.180    21.635   -26.815    40.067   -27.332   -24.003
  25      21.092    47.800   -68.891   -82.239    11.570   -10.846
  26      21.092    47.800   -68.891    82.239    11.570    10.846
  27      21.092    47.800   -68.891    82.239   -11.570   -10.846
  28      21.092    47.800   -68.891   -82.239   -11.570    10.846
  29      21.092    47.800   -68.891   -82.239    11.570   -10.846
  30      21.092    47.800   -68.891    82.239    11.570    10.846
  31      21.092    47.800   -68.891    82.239   -11.570   -10.846
  32      21.092    47.800   -68.891   -82.239   -11.570    10.846
  33     -41.116   -32.368    73.484     0.000    25.515    -0.000
  34     -41.116   -32.368    73.484    -0.000    25.515    -0.000
  35     -41.116   -32.368    73.484     0.000   -25.515    -0.000
  36     -41.116   -32.368    73.484     0.000   -25.515     0.000
  37     -32.238   -34.252    66.490    -0.000    37.891     0.000
  38     -32.238   -34.252    66.490     0.000    37.891    -0.000
  39     -32.238   -34.252    66.490     0.000   -37.891    -0.000
  40     -32.238   -34.252    66.490    -0.000   -37.891     0.000
  41      34.255    28.378   -62.633     0.000    29.148     0.000
  42      34.255    28.378   -62.633     0.000    29.148     0.000
  43      34.255    28.378   -62.633    -0.000   -29.148     0.000
  44      34.255    28.378   -62.633    -0.000   -29.148    -0.000
  45      12.801    27.528   -40.329     0.000   -49.547     0.000
  46      12.801    27.528   -40.329     0.000   -49.547     0.000
  47      12.801    27.528   -40.329    -0.000    49.547     0.000
  48      12.801    27.528   -40.329     0.000    49.547    -0.000
```

At V1, atom 41 of the table, the tensor's principal values are 28.56, 42.72 and -71.28 V/Å². As 1 V/Å² is 10²⁰ V/m², Vzz = -7.128×10²¹ V/m², and η = |2.856 − (4.272)|/7.128 = 0.20. Its coupling is C_Q = eQVzz/h = 0.02418 × (-52) × (-7.128) = 8.963 MHz.

| Site | Atoms | Vzz (10²¹ V/m²) | η |
| --- | --- | --- | --- |
| F1 | 8 | +6.784 ± 0.012 | 0.22 ± 0.01 |
| F2 | 4 | +7.766 ± 0.122 | 0.18 ± 0.02 |
| F3 | 4 | +7.644 ± 0.086 | 0.16 ± 0.03 |
| F4 | 8 | +6.796 ± 0.001 | 0.26 ± 0.01 |
| F5 | 8 | +12.517 ± 0.609 | 0.17 ± 0.01 |
| F6 | 4 | +8.016 ± 0.125 | 0.20 ± 0.02 |
| F7 | 4 | +8.037 ± 0.101 | 0.16 ± 0.03 |
| V1 | 4 | -7.128 ± 0.056 | 0.20 ± <0.01 |
| V2 | 4 | -7.052 ± 0.054 | 0.22 ± <0.01 |

| Site | Nucleus | C_Q (MHz) | Lines with no applied or hyperfine field (MHz) |
| --- | --- | --- | --- |
| V1 | ⁵¹V | +8.96 ± 0.07 | 0.73, 1.26, 1.91 |
| V2 | ⁵¹V | +8.87 ± 0.07 | 0.73, 1.24, 1.89 |

### MnPdF6, a competing phase

Within 0.02 Å its space group is R-3, and its cell of 8 atoms has these vectors in Å, which fix x, y and z: a₁ = (2.4611, 4.2627, 0.0000); a₂ = (-4.9222, 0.0000, 0.0000); a₃ = (0.0000, -2.8418, 4.5807). Each atom's number in VASP's tables for this cell (a supercell has its own), its site and its fractional coordinates are:

```
  1 F1    0.54967 0.61882 0.77051
  2 F1    0.83966 0.22085 0.77051
  3 F1    0.84830 0.06915 0.22949
  4 F1    0.16034 0.77916 0.22949
  5 F1    0.45033 0.38118 0.22949
  6 F1    0.15170 0.93085 0.77051
  7 Mn1   0.00000 0.00000 0.00000
  8 Pd1   0.00000 0.50000 0.50000
```

| Site | Atoms in the cell | Neighbours (within 1.2 times either atom's nearest, as they are or scaled by covalent radii, with no atom but hydrogen between; a cation among anions lists only those) |
| --- | --- | --- |
| F1 | 6 | 1 Mn at 1.82 Å; 1 Pd at 2.15 Å |
| Mn1 | 1 | 6 F at 1.82 Å |
| Pd1 | 1 | 6 F at 2.15 Å |

The main run is in r²SCAN+U, on a 6×6×5 mesh of k-points. Its settings, its last cycles and its gradients are:

```
ENCUT = 600
LASPH = True
EDIFF = 1.6e-06
ISMEAR = 0
SIGMA = 0.03
ISPIN = 2
LDAU = True
LDAUL = -1 2 2
LDAUU = 0.0 2.5 2.5
METAGGA = R2SCAN
LEFG = True
LHYPERFINE = True
NGYROMAG = 1 1 1

       N       E                     dE             d eps       ncg     rms          rms(c)
DAV:  18    -0.714601581705E+02   -0.21169E-04   -0.11233E-04 27080   0.886E-02    0.182E-02
DAV:  19    -0.714601637254E+02   -0.55549E-05   -0.27256E-05 15760   0.520E-02    0.197E-02
DAV:  20    -0.714601629185E+02    0.80695E-06   -0.58980E-06 12928   0.471E-02
   1 F= -.71460163E+02 E0= -.71460163E+02  d E =-.109344E-48  mag=     5.0000

Electric field gradients (V/A^2)
---------------------------------------------------------------------
 ion       V_xx      V_yy      V_zz      V_xy      V_xz      V_yz
---------------------------------------------------------------------
   1     -45.670    48.594    -2.924   -32.265   -30.740   123.016
   2      52.971   -50.043    -2.928   -24.663   121.899   -34.890
   3      -2.927     5.853    -2.925    56.965   -91.161   -88.128
   4      52.971   -50.043    -2.928   -24.663   121.899   -34.890
   5     -45.670    48.594    -2.924   -32.265   -30.740   123.016
   6      -2.927     5.853    -2.925    56.965   -91.161   -88.128
   7       2.159     2.162    -4.321    -0.005    -0.002     0.010
   8       2.968     2.963    -5.931     0.005     0.002    -0.007
```

For an error bar it is repeated in LAK+U, on a 6×6×5 mesh of k-points. Its settings, its last cycles and its gradients are:

```
ENCUT = 600
LASPH = True
EDIFF = 1.6e-06
ISMEAR = 0
SIGMA = 0.03
ISPIN = 2
LDAU = True
LDAUL = -1 2 2
LDAUU = 0.0 2.5 2.5
METAGGA = LAK
LEFG = True
LHYPERFINE = True
NGYROMAG = 1 1 1

       N       E                     dE             d eps       ncg     rms          rms(c)
DAV:  20     0.610512953437E+00   -0.77692E-05   -0.34321E-05 26552   0.156E-01    0.149E-02
DAV:  21     0.610519879763E+00    0.69263E-05   -0.56890E-06 14296   0.567E-02    0.800E-03
DAV:  22     0.610520597558E+00    0.71780E-06   -0.34750E-06 12360   0.303E-02
   1 F= 0.61052060E+00 E0= 0.61052060E+00  d E =-.166876E-92  mag=     4.9999

Electric field gradients (V/A^2)
---------------------------------------------------------------------
 ion       V_xx      V_yy      V_zz      V_xy      V_xz      V_yz
---------------------------------------------------------------------
   1     -43.679    45.899    -2.220   -31.934   -30.195   115.520
   2      51.161   -48.936    -2.224   -22.803   115.135   -31.612
   3      -4.162     6.384    -2.222    54.767   -84.942   -83.907
   4      51.161   -48.936    -2.224   -22.803   115.135   -31.612
   5     -43.679    45.899    -2.220   -31.934   -30.195   115.520
   6      -4.162     6.384    -2.222    54.767   -84.942   -83.907
   7       2.028     2.031    -4.060    -0.006    -0.002     0.012
   8       2.798     2.793    -5.592     0.006     0.002    -0.009
```

In r²SCAN, every nucleus was given a gyromagnetic ratio of 1 MHz/T, so a coupling in MHz, times half of the cell's moment of 5.000 μB, is a field in tesla.

```
Fermi contact (isotropic) hyperfine coupling parameter (MHz)
 -------------------------------------------------------------
  ion      A_pw      A_1PS     A_1AE     A_1c      A_tot
 -------------------------------------------------------------
   1       0.563     0.561     2.995    -0.371     2.997
   2       0.563     0.561     2.995    -0.371     2.997
   3       0.563     0.561     2.995    -0.371     2.997
   4       0.563     0.561     2.995    -0.371     2.997
   5       0.563     0.561     2.995    -0.371     2.997
   6       0.563     0.561     2.995    -0.371     2.997
   7      16.750    16.736    21.250   -28.229    21.264
   8       4.908     4.929   -20.057    -5.730   -20.078

Dipolar hyperfine coupling parameters (MHz)
 ---------------------------------------------------------------------
  ion      A_xx      A_yy      A_zz      A_xy      A_xz      A_yz
 ---------------------------------------------------------------------
   1       0.091    -0.036    -0.055     0.926     0.746    -0.157
   2      -0.806     0.861    -0.055    -0.408    -0.509    -0.567
   3       0.798    -0.743    -0.055    -0.518    -0.237     0.724
   4      -0.806     0.861    -0.055    -0.408    -0.509    -0.567
   5       0.091    -0.036    -0.055     0.926     0.746    -0.157
   6       0.798    -0.743    -0.055    -0.518    -0.237     0.724
   7       0.072     0.072    -0.144    -0.000    -0.000     0.000
   8      -0.147    -0.147     0.295    -0.000    -0.000     0.000
```

In LAK, every nucleus was given a gyromagnetic ratio of 1 MHz/T, so a coupling in MHz, times half of the cell's moment of 5.000 μB, is a field in tesla.

```
Fermi contact (isotropic) hyperfine coupling parameter (MHz)
 -------------------------------------------------------------
  ion      A_pw      A_1PS     A_1AE     A_1c      A_tot
 -------------------------------------------------------------
   1       0.563     0.561     3.181    -0.360     3.183
   2       0.563     0.561     3.181    -0.360     3.183
   3       0.563     0.561     3.181    -0.360     3.183
   4       0.563     0.561     3.181    -0.360     3.183
   5       0.563     0.561     3.181    -0.360     3.183
   6       0.563     0.561     3.181    -0.360     3.183
   7      17.051    17.022    25.044   -28.586    25.073
   8       5.030     5.044   -17.829    -5.788   -17.843

Dipolar hyperfine coupling parameters (MHz)
 ---------------------------------------------------------------------
  ion      A_xx      A_yy      A_zz      A_xy      A_xz      A_yz
 ---------------------------------------------------------------------
   1       0.087    -0.037    -0.051     0.892     0.716    -0.149
   2      -0.778     0.829    -0.051    -0.393    -0.487    -0.546
   3       0.767    -0.717    -0.051    -0.500    -0.229     0.695
   4      -0.778     0.829    -0.051    -0.393    -0.487    -0.546
   5       0.087    -0.037    -0.051     0.892     0.716    -0.149
   6       0.767    -0.717    -0.051    -0.500    -0.229     0.695
   7       0.067     0.067    -0.133    -0.000    -0.000     0.000
   8      -0.140    -0.140     0.280    -0.000     0.000     0.000
```

At Mn1, atom 7 of the table, the tensor's principal values are 2.16, 2.17 and -4.32 V/Å². As 1 V/Å² is 10²⁰ V/m², Vzz = -0.432×10²¹ V/m², and η = |0.216 − (0.217)|/0.432 = 0.00. Its coupling is C_Q = eQVzz/h = 0.02418 × (330) × (-0.432) = -3.448 MHz.

| Site | Atoms | Vzz (10²¹ V/m²) | η |
| --- | --- | --- | --- |
| F1 | 6 | +15.820 ± 0.843 | 0.30 ± 0.02 |
| Mn1 | 1 | -0.432 ± 0.026 | 0.00 ± <0.01 |

| Site | Nucleus | C_Q (MHz) | Lines with no applied or hyperfine field (MHz) |
| --- | --- | --- | --- |
| Mn1 | ⁵⁵Mn | -3.45 ± 0.21 | 0.52, 1.03 |

A contact field is the valence coupling A_tot and the core's A_1c together. The table's values are r²SCAN's, but for its last column. At Mn1 the field is (21.264 + (-28.229)) × 2.500 = -17.41 T. A negative field opposes the cell's net magnetic moment. Moments are those inside a sphere round each atom.

| Site | Moment (μB) | Valence part (T) | Core part (T) | Contact field (T) | Largest dipolar part (T) | Contact field in LAK (T) |
| --- | --- | --- | --- | --- | --- | --- |
| F1 | +0.056 | +7.49 | -0.93 | +6.57 ± 0.49 | -3.13 | +7.06 |
| Mn1 | +2.626 | +53.16 | -70.57 | -17.41 ± 8.63 | -0.36 | -8.78 |

### MnF3, a competing phase

Within 0.02 Å its space group is C2/c, and its cell of 8 atoms has these vectors in Å, which fix x, y and z: a₁ = (0.0000, -4.9285, 0.0000); a₂ = (-4.3440, 2.4643, -0.0137); a₃ = (-1.2396, 2.4643, -4.5015). Each atom's number in VASP's tables for this cell (a supercell has its own), its site and its fractional coordinates are:

```
  1 F1    0.35955 0.38536 0.24118
  2 F2    0.11637 0.75000 0.25000
  3 F1    0.73301 0.11464 0.25882
  4 F1    0.64045 0.61464 0.75882
  5 F2    0.88363 0.25000 0.75000
  6 F1    0.26699 0.88536 0.74118
  7 Mn1   0.00000 0.50000 0.00000
  8 Mn1   0.50000 0.00000 0.50000
```

| Site | Atoms in the cell | Neighbours (within 1.2 times either atom's nearest, as they are or scaled by covalent radii, with no atom but hydrogen between; a cation among anions lists only those) |
| --- | --- | --- |
| F1 | 4 | 2 Mn at 1.83–2.05 Å |
| F2 | 2 | 2 Mn at 1.91 Å |
| Mn1 | 2 | 6 F at 1.83–2.05 Å |

The main run is in r²SCAN+U, on a 6×6×5 mesh of k-points. Its settings, its last cycles and its gradients are:

```
ENCUT = 600
LASPH = True
EDIFF = 1.6e-06
ISMEAR = 0
SIGMA = 0.03
ISPIN = 2
LDAU = True
LDAUL = -1 2
LDAUU = 0.0 2.5
METAGGA = R2SCAN
LEFG = True
LHYPERFINE = True
NGYROMAG = 1 1

       N       E                     dE             d eps       ncg     rms          rms(c)
DAV:  15    -0.722724067830E+02   -0.10926E-03   -0.10323E-04 31472   0.317E-01    0.362E-02
DAV:  16    -0.722724155865E+02   -0.88034E-05   -0.83215E-05 34064   0.259E-01    0.101E-02
DAV:  17    -0.722724146377E+02    0.94881E-06   -0.19581E-06 13520   0.905E-02
   1 F= -.72272415E+02 E0= -.72272415E+02  d E =-.115822E-76  mag=     8.0001

Electric field gradients (V/A^2)
---------------------------------------------------------------------
 ion       V_xx      V_yy      V_zz      V_xy      V_xz      V_yz
---------------------------------------------------------------------
   1     -43.371    42.800     0.571   -34.934   -38.861    99.324
   2      45.566   -47.027     1.461     0.004   102.545    -0.009
   3     -43.370    42.799     0.571    34.920   -38.868   -99.339
   4     -43.371    42.800     0.571   -34.934   -38.861    99.324
   5      45.566   -47.027     1.461     0.004   102.545    -0.009
   6     -43.370    42.799     0.571    34.920   -38.868   -99.339
   7     -16.899    19.804    -2.905   -20.742    15.857    34.690
   8     -16.900    19.804    -2.904    20.758    15.858   -34.682
```

For an error bar it is repeated in LAK+U, on a 6×6×5 mesh of k-points. Its settings, its last cycles and its gradients are:

```
ENCUT = 600
LASPH = True
EDIFF = 1.6e-06
ISMEAR = 0
SIGMA = 0.03
ISPIN = 2
LDAU = True
LDAUL = -1 2
LDAUU = 0.0 2.5
METAGGA = LAK
LEFG = True
LHYPERFINE = True
NGYROMAG = 1 1

       N       E                     dE             d eps       ncg     rms          rms(c)
DAV:  21    -0.316598353414E+02   -0.20751E-05   -0.16771E-06 13304   0.436E-02    0.274E-03
DAV:  22    -0.316598373666E+02   -0.20252E-05   -0.98985E-07 13560   0.270E-02    0.166E-03
DAV:  23    -0.316598382122E+02   -0.84553E-06   -0.78050E-07 13136   0.378E-02
   1 F= -.31659838E+02 E0= -.31659838E+02  d E =-.171747E-18  mag=     8.0000

Electric field gradients (V/A^2)
---------------------------------------------------------------------
 ion       V_xx      V_yy      V_zz      V_xy      V_xz      V_yz
---------------------------------------------------------------------
   1     -40.424    39.716     0.709   -32.136   -36.106    92.241
   2      42.374   -44.032     1.658     0.003    95.040    -0.007
   3     -40.425    39.715     0.710    32.126   -36.111   -92.251
   4     -40.424    39.716     0.709   -32.136   -36.106    92.241
   5      42.374   -44.032     1.658     0.003    95.040    -0.007
   6     -40.425    39.715     0.710    32.126   -36.111   -92.251
   7     -19.978    22.380    -2.402   -22.860    17.226    39.098
   8     -19.978    22.380    -2.402    22.878    17.227   -39.089
```

In r²SCAN, every nucleus was given a gyromagnetic ratio of 1 MHz/T, so a coupling in MHz, times half of the cell's moment of 8.000 μB, is a field in tesla.

```
Fermi contact (isotropic) hyperfine coupling parameter (MHz)
 -------------------------------------------------------------
  ion      A_pw      A_1PS     A_1AE     A_1c      A_tot
 -------------------------------------------------------------
   1       0.249     0.248     1.745    -0.139     1.746
   2       0.196     0.195     1.289    -0.113     1.290
   3       0.249     0.248     1.745    -0.139     1.746
   4       0.249     0.248     1.745    -0.139     1.746
   5       0.196     0.195     1.289    -0.113     1.290
   6       0.249     0.248     1.745    -0.139     1.746
   7      12.993    12.989    14.821   -21.772    14.824
   8      12.993    12.989    14.821   -21.772    14.824

Dipolar hyperfine coupling parameters (MHz)
 ---------------------------------------------------------------------
  ion      A_xx      A_yy      A_zz      A_xy      A_xz      A_yz
 ---------------------------------------------------------------------
   1       0.378    -0.348    -0.030    -0.067    -0.129    -0.334
   2      -0.014    -0.005     0.019     0.000    -0.198     0.000
   3       0.378    -0.348    -0.030     0.067    -0.129     0.334
   4       0.378    -0.348    -0.030    -0.067    -0.129    -0.334
   5      -0.014    -0.005     0.019     0.000    -0.198     0.000
   6       0.378    -0.348    -0.030     0.067    -0.129     0.334
   7       1.249    -1.122    -0.128     1.246    -0.790    -2.126
   8       1.249    -1.122    -0.128    -1.246    -0.790     2.126
```

In LAK, every nucleus was given a gyromagnetic ratio of 1 MHz/T, so a coupling in MHz, times half of the cell's moment of 8.000 μB, is a field in tesla.

```
Fermi contact (isotropic) hyperfine coupling parameter (MHz)
 -------------------------------------------------------------
  ion      A_pw      A_1PS     A_1AE     A_1c      A_tot
 -------------------------------------------------------------
   1       0.298     0.298     1.952    -0.175     1.952
   2       0.244     0.244     1.503    -0.148     1.504
   3       0.298     0.298     1.952    -0.175     1.952
   4       0.298     0.298     1.952    -0.175     1.952
   5       0.244     0.244     1.503    -0.148     1.504
   6       0.298     0.298     1.952    -0.175     1.952
   7      13.086    13.075    16.969   -21.830    16.980
   8      13.086    13.075    16.969   -21.830    16.980

Dipolar hyperfine coupling parameters (MHz)
 ---------------------------------------------------------------------
  ion      A_xx      A_yy      A_zz      A_xy      A_xz      A_yz
 ---------------------------------------------------------------------
   1       0.352    -0.328    -0.024    -0.095    -0.160    -0.271
   2       0.007    -0.027     0.020     0.000    -0.138     0.000
   3       0.352    -0.328    -0.024     0.095    -0.160     0.271
   4       0.352    -0.328    -0.024    -0.095    -0.160    -0.271
   5       0.007    -0.027     0.020     0.000    -0.138     0.000
   6       0.352    -0.328    -0.024     0.095    -0.160     0.271
   7       1.272    -1.138    -0.134     1.244    -0.782    -2.148
   8       1.272    -1.138    -0.134    -1.244    -0.782     2.148
```

At Mn1, atom 7 of the table, the tensor's principal values are 2.36, 45.98 and -48.34 V/Å². As 1 V/Å² is 10²⁰ V/m², Vzz = -4.834×10²¹ V/m², and η = |0.236 − (4.598)|/4.834 = 0.90. Its coupling is C_Q = eQVzz/h = 0.02418 × (330) × (-4.834) = -38.573 MHz.

| Site | Atoms | Vzz (10²¹ V/m²) | η |
| --- | --- | --- | --- |
| F1 | 4 | +13.795 ± 0.992 | 0.20 ± <0.01 |
| F2 | 2 | +12.840 ± 0.919 | 0.27 ± 0.01 |
| Mn1 | 2 | -4.834 ± 0.538 | 0.90 ± 0.04 |

| Site | Nucleus | C_Q (MHz) | Lines with no applied or hyperfine field (MHz) |
| --- | --- | --- | --- |
| Mn1 | ⁵⁵Mn | -38.6 ± 4.3 | 9.6, 10.4 |

A contact field is the valence coupling A_tot and the core's A_1c together. The table's values are r²SCAN's, but for its last column. At Mn1 the field is (14.824 + (-21.772)) × 4.000 = -27.79 T. A negative field opposes the cell's net magnetic moment. Moments are those inside a sphere round each atom.

| Site | Moment (μB) | Valence part (T) | Core part (T) | Contact field (T) | Largest dipolar part (T) | Contact field in LAK (T) |
| --- | --- | --- | --- | --- | --- | --- |
| F1 | +0.036 | +6.98 | -0.56 | +6.43 ± 0.68 | -2.30 | +7.11 |
| F2 | +0.028 | +5.16 | -0.45 | +4.71 ± 0.72 | +0.80 | +5.42 |
| Mn1 | +3.330 | +59.30 | -87.09 | -27.79 ± 8.39 | -11.49 | -19.40 |

### Pictures

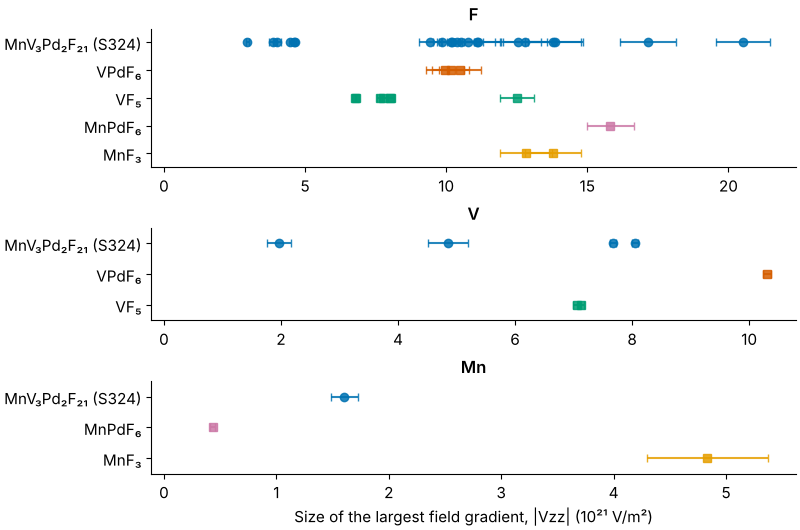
The size of the largest principal field gradient, |Vzz|, at each site of MnV3Pd2F21 (S324), as circles, and of its competing phases, as squares, in VASP's r²SCAN+U (with no U in VF5). A bar is the change to LAK. Each element has its own scale.

### Wall times

Each is the whole time from the start to the converged result. Like runs can differ several times over from one machine to another.

```
VASP, r²SCAN+U, field gradients and hyperfine couplings, MnV3Pd2F21 (S324), 54 atoms, 600 eV, 4×3×3 k-points: 84.4 min on 60 virtual CPU cores (Intel(R) Xeon(R) Processor)
VASP, LAK+U, field gradients and hyperfine couplings, MnV3Pd2F21 (S324), 54 atoms, 600 eV, 4×3×3 k-points: 186.9 min on 60 virtual CPU cores (Intel(R) Xeon(R) Processor)
VASP, r²SCAN+U, field gradients and hyperfine couplings with parallel spins, VPdF6, 8 atoms, 600 eV, 6×6×5 k-points: 10.6 min on 16 virtual CPU cores (Intel(R) Xeon(R) Processor)
VASP, LAK+U, field gradients and hyperfine couplings with parallel spins, VPdF6, 8 atoms, 600 eV, 6×6×5 k-points: 11.3 min on 16 virtual CPU cores (Intel(R) Xeon(R) Processor)
VASP, r²SCAN, field gradients, VF5, 48 atoms, 600 eV, 4×3×2 k-points: 26.1 min on 16 virtual CPU cores (Intel(R) Xeon(R) Processor @ 2.80GHz)
VASP, LAK, field gradients, VF5, 48 atoms, 600 eV, 4×3×2 k-points: 21.9 min on 16 virtual CPU cores (AMD EPYC)
VASP, r²SCAN+U, field gradients and hyperfine couplings with parallel spins, MnPdF6, 8 atoms, 600 eV, 6×6×5 k-points: 4.5 min on 16 virtual CPU cores (Intel(R) Xeon(R) Processor)
VASP, LAK+U, field gradients and hyperfine couplings with parallel spins, MnPdF6, 8 atoms, 600 eV, 6×6×5 k-points: 5.8 min on 16 virtual CPU cores (AMD EPYC)
VASP, r²SCAN+U, field gradients and hyperfine couplings with parallel spins, MnF3, 8 atoms, 600 eV, 6×6×5 k-points: 4.1 min on 16 virtual CPU cores (AMD EPYC)
VASP, LAK+U, field gradients and hyperfine couplings with parallel spins, MnF3, 8 atoms, 600 eV, 6×6×5 k-points: 6.7 min on 16 virtual CPU cores (AMD EPYC)
```

Further known sources of error: the PAW files or their frozen cores.

## Valence photoemission of MnV3Pd2F21, polymorph S324

An X-ray ejects a valence electron from close to a nucleus, where its orbital is much as in the free atom. So the spectrum is the density of filled states, with each element's s, p, d and f parts weighted by that atomic shell's cross-section: I(E) = Σ (σ/s) × D(E), with s the share that is explained below. The weights fall at different rates as the photons harden, so two photon energies tell the orbitals apart.

The states are from r²SCAN+U, at a cutoff of 500 eV, on the structure that r²SCAN+rVV10 relaxed, and are repeated in LAK, a meta-GGA of another design, for an error bar. Their energies are Kohn–Sham levels, which put localised bands at too small a binding energy. Spin–orbit splitting, satellites, lifetimes and the angle of emission are left out. Spectra are broadened to 0.6 eV at half height.

A cross-section is for a whole electron, while D(E) counts only the part of each state that lies inside the atoms' spheres. So each cross-section is divided by the share of the free atom's orbital that lies inside the same sphere. That is rough where the share is small, as for a cation's empty outer shells.

Nothing bound by more than 34 eV is shown.

Polymorph S324 has the space group P-1 and 54 atoms in its cell.

Spins in S324 are collinear and opposed, as relaxed, which need not be the lowest order; in VPdF6 are parallel (ferromagnetic), as relaxed, which need not be the lowest order; in MnPdF6 are parallel (ferromagnetic), as relaxed, which need not be the lowest order; in MnF3 are parallel (ferromagnetic), as relaxed, which need not be the lowest order. U − J is 2.5 eV on V (set by half of HSE06's gap), 2.5 eV on Mn (set by half of HSE06's gap) and 2.5 eV on Pd (set by half of HSE06's gap), in r²SCAN and LAK alike. The orbitals' filling isn't controlled, so a shell that can be filled in several ways need not be in the lowest, or in the same one in every run. There is no Hubbard U in VF5, since metals and phases without spin get none, so a comparison between a phase with it and one without mixes two methods, which ± leaves out.

For reference, VPdF6, VF5, MnPdF6 and MnF3 are relaxed in the same way and put through the same calculation, but for the U. They made up the lowest mixture of competing phases at 0 K in the learned potential of the structure search. DFT may favour another mixture, so a sample that split could hold other phases, with other spectra.

The cross-sections are calculated for free atoms in their ground configurations, in the Hartree–Fock–Slater model, without relativity. For each electron of a shell l they are σ = (4π²αω/3)[l R(l − 1)² + (l + 1) R(l + 1)²]/(2l + 1), with R the radial dipole integral to the continuum. Each orbital is given the cross-section of the element's outermost shell of that kind. Where the filled s or p shell beneath is in the valence too, states within 6 eV of that deep band's peak are given the deep shell's cross-section instead. A d or f part with no such shell in the valence is mostly the neighbours' tails, and gets no weight.

| Shell | Level in the free atom (eV) | Barns per electron at 1.5 keV | Barns per electron at 6 keV | Radius set for the sphere (Å) | Share inside it |
| --- | --- | --- | --- | --- | --- |
| F 2s | -35.9 | 1400 | 29.8 | 0.85 | 0.908 |
| F 2p | -17.0 | 126 | 0.679 | 0.85 | 0.846 |
| V 4s | -6.6 | 262 | 11.9 | 1.45 | 0.361 |
| V 4p | -3.5 | 66.4 | 1 | 1.45 | 0.122 |
| V 3d | -9.8 | 137 | 0.454 | 1.45 | 0.957 |
| Mn 4s | -7.2 | 308 | 14.9 | 1.39 | 0.402 |
| Mn 4p | -3.6 | 81 | 1.36 | 1.39 | 0.135 |
| Mn 3d | -12.1 | 278 | 1.03 | 1.39 | 0.973 |
| Pd 5s | -5.5 | 189 | 12.7 | 1.39 | 0.24 |
| Pd 5p | -3.1 | 56.7 | 2.26 | 1.39 | 0.0542 |
| Pd 4d | -8.0 | 1670 | 18.5 | 1.39 | 0.926 |

### MnV3Pd2F21, polymorph S324

In r²SCAN+U, on a 4×3×3 mesh, the highest filled level is at -0.3700 eV. The settings and the last cycles are below, and then, as a sample of VASP's projections, those of the highest filled band of spin up at the first k-point. The atoms are 42 F, 6 V, 2 Mn, 4 Pd, in that order.

```
ENCUT = 500
ISMEAR = 0
SIGMA = 0.03
ISPIN = 2
LDAU = True
LDAUL = -1 2 2 2
LDAUU = 0.0 2.5 2.5 2.5
METAGGA = R2SCAN
LORBIT = 1
RWIGS = 0.85 1.45 1.39 1.39

       N       E                     dE             d eps       ncg     rms          rms(c)
DAV:  23    -0.467228655950E+03   -0.20603E-03   -0.16431E-03 40136   0.188E-01    0.799E-02
DAV:  24    -0.467228653710E+03    0.22398E-05   -0.12837E-04 18152   0.952E-02
   1 F= -.46722865E+03 E0= -.46722865E+03  d E =-.188524E-21  mag=    12.0001

band   243 # energy   -0.90756087 # occ.  1.00000000
ion      s     py     pz     px    dxy    dyz    dz2    dxz  x2-y2  fy3x2   fxyz   fyz2    fz3   fxz2   fzx2    fx3    tot
    1  0.000  0.000  0.000  0.000  0.000  0.000  0.000  0.000  0.000  0.000  0.000  0.000  0.000  0.000  0.000  0.000  0.001
    2  0.000  0.000  0.000  0.000  0.000  0.000  0.000  0.000  0.000  0.000  0.000  0.000  0.000  0.000  0.000  0.000  0.000
    3  0.000  0.000  0.001  0.001  0.000  0.000  0.000  0.000  0.000  0.000  0.000  0.000  0.000  0.000  0.000  0.000  0.002
    4  0.000  0.002  0.000  0.001  0.000  0.000  0.000  0.000  0.000  0.000  0.000  0.000  0.000  0.000  0.000  0.000  0.003
    5  0.001  0.000  0.020  0.016  0.000  0.000  0.000  0.000  0.000  0.000  0.000  0.000  0.000  0.000  0.000  0.000  0.037
    6  0.000  0.000  0.000  0.000  0.000  0.000  0.000  0.000  0.000  0.000  0.000  0.000  0.000  0.000  0.000  0.000  0.000
    7  0.000  0.000  0.000  0.000  0.000  0.000  0.000  0.000  0.000  0.000  0.000  0.000  0.000  0.000  0.000  0.000  0.000
    8  0.000  0.000  0.001  0.000  0.000  0.000  0.000  0.000  0.000  0.000  0.000  0.000  0.000  0.000  0.000  0.000  0.001
    9  0.000  0.001  0.000  0.000  0.000  0.000  0.000  0.000  0.000  0.000  0.000  0.000  0.000  0.000  0.000  0.000  0.001
   10  0.000  0.002  0.004  0.000  0.000  0.000  0.000  0.000  0.000  0.000  0.000  0.000  0.000  0.000  0.000  0.000  0.005
   11  0.000  0.002  0.002  0.000  0.000  0.000  0.000  0.000  0.000  0.000  0.000  0.000  0.000  0.000  0.000  0.000  0.005
   12  0.000  0.000  0.000  0.000  0.000  0.000  0.000  0.000  0.000  0.000  0.000  0.000  0.000  0.000  0.000  0.000  0.000
   13  0.001  0.023  0.026  0.001  0.000  0.000  0.000  0.000  0.000  0.000  0.000  0.000  0.000  0.000  0.000  0.000  0.051
   14  0.000  0.004  0.002  0.000  0.000  0.000  0.000  0.000  0.000  0.000  0.000  0.000  0.000  0.000  0.000  0.000  0.007
   15  0.000  0.000  0.000  0.000  0.000  0.000  0.000  0.000  0.000  0.000  0.000  0.000  0.000  0.000  0.000  0.000  0.000
   16  0.000  0.000  0.000  0.000  0.000  0.000  0.000  0.000  0.000  0.000  0.000  0.000  0.000  0.000  0.000  0.000  0.000
   17  0.000  0.001  0.000  0.000  0.000  0.000  0.000  0.000  0.000  0.000  0.000  0.000  0.000  0.000  0.000  0.000  0.001
   18  0.000  0.001  0.000  0.000  0.000  0.000  0.000  0.000  0.000  0.000  0.000  0.000  0.000  0.000  0.000  0.000  0.001
   19  0.001  0.000  0.016  0.020  0.000  0.000  0.000  0.000  0.000  0.000  0.000  0.000  0.000  0.000  0.000  0.000  0.037
   20  0.001  0.000  0.016  0.020  0.000  0.000  0.000  0.000  0.000  0.000  0.000  0.000  0.000  0.000  0.000  0.000  0.037
   21  0.000  0.004  0.003  0.001  0.000  0.000  0.000  0.000  0.000  0.000  0.000  0.000  0.000  0.000  0.000  0.000  0.008
   22  0.000  0.001  0.000  0.000  0.000  0.000  0.000  0.000  0.000  0.000  0.000  0.000  0.000  0.000  0.000  0.000  0.002
   23  0.001  0.015  0.022  0.000  0.000  0.000  0.000  0.000  0.000  0.000  0.000  0.000  0.000  0.000  0.000  0.000  0.038
   24  0.000  0.001  0.000  0.000  0.000  0.000  0.000  0.000  0.000  0.000  0.000  0.000  0.000  0.000  0.000  0.000  0.001
   25  0.000  0.004  0.003  0.001  0.000  0.000  0.000  0.000  0.000  0.000  0.000  0.000  0.000  0.000  0.000  0.000  0.008
   26  0.000  0.001  0.000  0.000  0.000  0.000  0.000  0.000  0.000  0.000  0.000  0.000  0.000  0.000  0.000  0.000  0.002
   27  0.001  0.015  0.022  0.000  0.000  0.000  0.000  0.000  0.000  0.000  0.000  0.000  0.000  0.000  0.000  0.000  0.038
   28  0.000  0.001  0.000  0.000  0.000  0.000  0.000  0.000  0.000  0.000  0.000  0.000  0.000  0.000  0.000  0.000  0.001
   29  0.000  0.000  0.000  0.000  0.000  0.000  0.000  0.000  0.000  0.000  0.000  0.000  0.000  0.000  0.000  0.000  0.000
   30  0.000  0.000  0.000  0.000  0.000  0.000  0.000  0.000  0.000  0.000  0.000  0.000  0.000  0.000  0.000  0.000  0.001
   31  0.000  0.002  0.000  0.001  0.000  0.000  0.000  0.000  0.000  0.000  0.000  0.000  0.000  0.000  0.000  0.000  0.003
   32  0.000  0.000  0.001  0.001  0.000  0.000  0.000  0.000  0.000  0.000  0.000  0.000  0.000  0.000  0.000  0.000  0.002
   33  0.000  0.000  0.000  0.000  0.000  0.000  0.000  0.000  0.000  0.000  0.000  0.000  0.000  0.000  0.000  0.000  0.000
   34  0.001  0.000  0.020  0.016  0.000  0.000  0.000  0.000  0.000  0.000  0.000  0.000  0.000  0.000  0.000  0.000  0.037
   35  0.000  0.002  0.002  0.000  0.000  0.000  0.000  0.000  0.000  0.000  0.000  0.000  0.000  0.000  0.000  0.000  0.005
   36  0.000  0.000  0.000  0.000  0.000  0.000  0.000  0.000  0.000  0.000  0.000  0.000  0.000  0.000  0.000  0.000  0.000
   37  0.001  0.023  0.026  0.001  0.000  0.000  0.000  0.000  0.000  0.000  0.000  0.000  0.000  0.000  0.000  0.000  0.051
   38  0.000  0.004  0.002  0.000  0.000  0.000  0.000  0.000  0.000  0.000  0.000  0.000  0.000  0.000  0.000  0.000  0.007
   39  0.000  0.000  0.000  0.000  0.000  0.000  0.000  0.000  0.000  0.000  0.000  0.000  0.000  0.000  0.000  0.000  0.000
   40  0.000  0.000  0.001  0.000  0.000  0.000  0.000  0.000  0.000  0.000  0.000  0.000  0.000  0.000  0.000  0.000  0.001
   41  0.000  0.001  0.000  0.000  0.000  0.000  0.000  0.000  0.000  0.000  0.000  0.000  0.000  0.000  0.000  0.000  0.001
   42  0.000  0.002  0.004  0.000  0.000  0.000  0.000  0.000  0.000  0.000  0.000  0.000  0.000  0.000  0.000  0.000  0.005
   43  0.000  0.001  0.000  0.000  0.000  0.000  0.000  0.000  0.000  0.001  0.000  0.000  0.000  0.000  0.000  0.000  0.002
   44  0.000  0.002  0.000  0.001  0.000  0.000  0.000  0.000  0.000  0.002  0.001  0.001  0.001  0.000  0.000  0.000  0.008
   45  0.000  0.000  0.000  0.000  0.000  0.001  0.000  0.000  0.000  0.000  0.000  0.000  0.000  0.000  0.000  0.000  0.002
   46  0.001  0.001  0.000  0.000  0.001  0.000  0.001  0.000  0.000  0.001  0.000  0.000  0.000  0.000  0.000  0.000  0.005
   47  0.000  0.000  0.000  0.000  0.000  0.001  0.000  0.000  0.000  0.000  0.000  0.000  0.000  0.000  0.000  0.000  0.002
   48  0.001  0.001  0.000  0.000  0.001  0.000  0.001  0.000  0.000  0.001  0.000  0.000  0.000  0.000  0.000  0.000  0.005
   49  0.004  0.000  0.000  0.000  0.010  0.038  0.008  0.005  0.002  0.000  0.000  0.000  0.000  0.000  0.000  0.000  0.068
   50  0.004  0.000  0.000  0.000  0.010  0.038  0.008  0.005  0.002  0.000  0.000  0.000  0.000  0.000  0.000  0.000  0.068
   51  0.000  0.000  0.000  0.000  0.010  0.062  0.020  0.023  0.071  0.000  0.000  0.000  0.000  0.000  0.000  0.000  0.186
   52  0.000  0.000  0.000  0.000  0.010  0.062  0.020  0.023  0.071  0.000  0.000  0.000  0.000  0.000  0.000  0.000  0.186
   53  0.000  0.000  0.000  0.000  0.000  0.000  0.000  0.000  0.000  0.000  0.000  0.000  0.000  0.000  0.000  0.000  0.000
   54  0.000  0.000  0.000  0.000  0.000  0.000  0.000  0.000  0.000  0.000  0.000  0.000  0.000  0.000  0.000  0.000  0.000
tot    0.018  0.120  0.194  0.083  0.044  0.202  0.059  0.057  0.147  0.004  0.001  0.002  0.002  0.000  0.000  0.000  0.934
```

In LAK+U, on a 4×3×3 mesh, the highest filled level is at -0.4472 eV. The settings and the last cycles are below, and then, as a sample of VASP's projections, those of the highest filled band of spin up at the first k-point. The atoms are 42 F, 6 V, 2 Mn, 4 Pd, in that order.

```
ENCUT = 500
ISMEAR = 0
SIGMA = 0.03
ISPIN = 2
LDAU = True
LDAUL = -1 2 2 2
LDAUU = 0.0 2.5 2.5 2.5
METAGGA = LAK
LORBIT = 1
RWIGS = 0.85 1.45 1.39 1.39

       N       E                     dE             d eps       ncg     rms          rms(c)
DAV:  38    -0.102293980403E+03    0.17609E-03   -0.22101E-04 22728   0.197E-01    0.510E-02
DAV:  39    -0.102294007581E+03   -0.27177E-04   -0.19708E-04 21824   0.101E-01
   1 F= -.10229401E+03 E0= -.10229401E+03  d E =-.642616E-59  mag=    13.9993

band   244 # energy   -0.51758656 # occ.  1.00000000
ion      s     py     pz     px    dxy    dyz    dz2    dxz  x2-y2  fy3x2   fxyz   fyz2    fz3   fxz2   fzx2    fx3    tot
    1  0.000  0.000  0.000  0.000  0.000  0.000  0.000  0.000  0.000  0.000  0.000  0.000  0.000  0.000  0.000  0.000  0.000
    2  0.000  0.000  0.000  0.000  0.000  0.000  0.000  0.000  0.000  0.000  0.000  0.000  0.000  0.000  0.000  0.000  0.000
    3  0.000  0.000  0.000  0.000  0.000  0.000  0.000  0.000  0.000  0.000  0.000  0.000  0.000  0.000  0.000  0.000  0.000
    4  0.000  0.000  0.000  0.000  0.000  0.000  0.000  0.000  0.000  0.000  0.000  0.000  0.000  0.000  0.000  0.000  0.000
    5  0.000  0.000  0.005  0.003  0.000  0.000  0.000  0.000  0.000  0.000  0.000  0.000  0.000  0.000  0.000  0.000  0.008
    6  0.000  0.000  0.000  0.000  0.000  0.000  0.000  0.000  0.000  0.000  0.000  0.000  0.000  0.000  0.000  0.000  0.000
    7  0.000  0.000  0.000  0.000  0.000  0.000  0.000  0.000  0.000  0.000  0.000  0.000  0.000  0.000  0.000  0.000  0.000
    8  0.000  0.000  0.000  0.000  0.000  0.000  0.000  0.000  0.000  0.000  0.000  0.000  0.000  0.000  0.000  0.000  0.000
    9  0.000  0.000  0.000  0.000  0.000  0.000  0.000  0.000  0.000  0.000  0.000  0.000  0.000  0.000  0.000  0.000  0.000
   10  0.000  0.000  0.000  0.000  0.000  0.000  0.000  0.000  0.000  0.000  0.000  0.000  0.000  0.000  0.000  0.000  0.000
   11  0.000  0.000  0.000  0.000  0.000  0.000  0.000  0.000  0.000  0.000  0.000  0.000  0.000  0.000  0.000  0.000  0.000
   12  0.000  0.000  0.000  0.000  0.000  0.000  0.000  0.000  0.000  0.000  0.000  0.000  0.000  0.000  0.000  0.000  0.000
   13  0.000  0.048  0.009  0.031  0.000  0.000  0.000  0.000  0.000  0.000  0.000  0.000  0.000  0.000  0.000  0.000  0.089
   14  0.000  0.010  0.000  0.012  0.000  0.000  0.000  0.000  0.000  0.000  0.000  0.000  0.000  0.000  0.000  0.000  0.022
   15  0.000  0.000  0.000  0.000  0.000  0.000  0.000  0.000  0.000  0.000  0.000  0.000  0.000  0.000  0.000  0.000  0.000
   16  0.000  0.000  0.000  0.000  0.000  0.000  0.000  0.000  0.000  0.000  0.000  0.000  0.000  0.000  0.000  0.000  0.000
   17  0.000  0.000  0.000  0.000  0.000  0.000  0.000  0.000  0.000  0.000  0.000  0.000  0.000  0.000  0.000  0.000  0.000
   18  0.000  0.000  0.000  0.000  0.000  0.000  0.000  0.000  0.000  0.000  0.000  0.000  0.000  0.000  0.000  0.000  0.000
   19  0.000  0.000  0.002  0.004  0.000  0.000  0.000  0.000  0.000  0.000  0.000  0.000  0.000  0.000  0.000  0.000  0.005
   20  0.000  0.000  0.002  0.004  0.000  0.000  0.000  0.000  0.000  0.000  0.000  0.000  0.000  0.000  0.000  0.000  0.005
   21  0.000  0.000  0.000  0.000  0.000  0.000  0.000  0.000  0.000  0.000  0.000  0.000  0.000  0.000  0.000  0.000  0.000
   22  0.000  0.000  0.000  0.000  0.000  0.000  0.000  0.000  0.000  0.000  0.000  0.000  0.000  0.000  0.000  0.000  0.000
   23  0.000  0.004  0.003  0.000  0.000  0.000  0.000  0.000  0.000  0.000  0.000  0.000  0.000  0.000  0.000  0.000  0.008
   24  0.000  0.001  0.000  0.000  0.000  0.000  0.000  0.000  0.000  0.000  0.000  0.000  0.000  0.000  0.000  0.000  0.001
   25  0.000  0.000  0.000  0.000  0.000  0.000  0.000  0.000  0.000  0.000  0.000  0.000  0.000  0.000  0.000  0.000  0.000
   26  0.000  0.000  0.000  0.000  0.000  0.000  0.000  0.000  0.000  0.000  0.000  0.000  0.000  0.000  0.000  0.000  0.000
   27  0.000  0.004  0.003  0.000  0.000  0.000  0.000  0.000  0.000  0.000  0.000  0.000  0.000  0.000  0.000  0.000  0.008
   28  0.000  0.001  0.000  0.000  0.000  0.000  0.000  0.000  0.000  0.000  0.000  0.000  0.000  0.000  0.000  0.000  0.001
   29  0.000  0.000  0.000  0.000  0.000  0.000  0.000  0.000  0.000  0.000  0.000  0.000  0.000  0.000  0.000  0.000  0.000
   30  0.000  0.000  0.000  0.000  0.000  0.000  0.000  0.000  0.000  0.000  0.000  0.000  0.000  0.000  0.000  0.000  0.000
   31  0.000  0.000  0.000  0.000  0.000  0.000  0.000  0.000  0.000  0.000  0.000  0.000  0.000  0.000  0.000  0.000  0.000
   32  0.000  0.000  0.000  0.000  0.000  0.000  0.000  0.000  0.000  0.000  0.000  0.000  0.000  0.000  0.000  0.000  0.000
   33  0.000  0.000  0.000  0.000  0.000  0.000  0.000  0.000  0.000  0.000  0.000  0.000  0.000  0.000  0.000  0.000  0.000
   34  0.000  0.000  0.005  0.003  0.000  0.000  0.000  0.000  0.000  0.000  0.000  0.000  0.000  0.000  0.000  0.000  0.008
   35  0.000  0.000  0.000  0.000  0.000  0.000  0.000  0.000  0.000  0.000  0.000  0.000  0.000  0.000  0.000  0.000  0.000
   36  0.000  0.000  0.000  0.000  0.000  0.000  0.000  0.000  0.000  0.000  0.000  0.000  0.000  0.000  0.000  0.000  0.000
   37  0.000  0.048  0.009  0.031  0.000  0.000  0.000  0.000  0.000  0.000  0.000  0.000  0.000  0.000  0.000  0.000  0.089
   38  0.000  0.010  0.000  0.012  0.000  0.000  0.000  0.000  0.000  0.000  0.000  0.000  0.000  0.000  0.000  0.000  0.022
   39  0.000  0.000  0.000  0.000  0.000  0.000  0.000  0.000  0.000  0.000  0.000  0.000  0.000  0.000  0.000  0.000  0.000
   40  0.000  0.000  0.000  0.000  0.000  0.000  0.000  0.000  0.000  0.000  0.000  0.000  0.000  0.000  0.000  0.000  0.000
   41  0.000  0.000  0.000  0.000  0.000  0.000  0.000  0.000  0.000  0.000  0.000  0.000  0.000  0.000  0.000  0.000  0.000
   42  0.000  0.000  0.000  0.000  0.000  0.000  0.000  0.000  0.000  0.000  0.000  0.000  0.000  0.000  0.000  0.000  0.000
   43  0.000  0.000  0.000  0.000  0.000  0.001  0.001  0.000  0.002  0.000  0.000  0.000  0.000  0.000  0.000  0.000  0.004
   44  0.000  0.000  0.000  0.000  0.008  0.006  0.000  0.007  0.507  0.000  0.000  0.000  0.000  0.000  0.000  0.000  0.528
   45  0.000  0.000  0.000  0.000  0.000  0.000  0.000  0.000  0.000  0.000  0.000  0.000  0.000  0.000  0.000  0.000  0.001
   46  0.000  0.000  0.000  0.000  0.000  0.000  0.000  0.000  0.000  0.000  0.000  0.000  0.000  0.000  0.000  0.000  0.001
   47  0.000  0.000  0.000  0.000  0.000  0.000  0.000  0.000  0.000  0.000  0.000  0.000  0.000  0.000  0.000  0.000  0.001
   48  0.000  0.000  0.000  0.000  0.000  0.000  0.000  0.000  0.000  0.000  0.000  0.000  0.000  0.000  0.000  0.000  0.001
   49  0.001  0.000  0.000  0.000  0.002  0.002  0.002  0.000  0.000  0.000  0.000  0.000  0.000  0.000  0.000  0.000  0.008
   50  0.001  0.000  0.000  0.000  0.002  0.002  0.002  0.000  0.000  0.000  0.000  0.000  0.000  0.000  0.000  0.000  0.008
   51  0.001  0.000  0.000  0.000  0.007  0.015  0.007  0.016  0.006  0.000  0.000  0.000  0.000  0.000  0.000  0.000  0.051
   52  0.001  0.000  0.000  0.000  0.007  0.015  0.007  0.016  0.006  0.000  0.000  0.000  0.000  0.000  0.000  0.000  0.051
   53  0.000  0.000  0.000  0.000  0.000  0.000  0.000  0.000  0.000  0.000  0.000  0.000  0.000  0.000  0.000  0.000  0.001
   54  0.000  0.000  0.000  0.000  0.000  0.000  0.000  0.000  0.000  0.000  0.000  0.000  0.000  0.000  0.000  0.000  0.000
tot    0.006  0.129  0.042  0.101  0.026  0.041  0.020  0.040  0.522  0.001  0.000  0.000  0.000  0.000  0.000  0.000  0.930
```

The filled states of r²SCAN+U, per eV and atom, summed from VASP's projections with a Gaussian of standard deviation 0.15 eV, and the two spectra in barns per eV and atom, are below. Rows with next to no filled states are left out.

| Binding energy (eV) | F s | F p | V s | V p | V d | V f | Mn s | Mn p | Mn d | Pd s | Pd p | Pd d | At 1.5 keV | At 6 keV |
| --- | --- | --- | --- | --- | --- | --- | --- | --- | --- | --- | --- | --- | --- | --- |
| -0.4 | 0.000 | 0.000 | 0.000 | 0.000 | 0.001 | 0.000 | 0.000 | 0.000 | 0.000 | 0.000 | 0.000 | 0.000 | 3.51 | 0.0249 |
| -0.2 | 0.000 | 0.007 | 0.000 | 0.000 | 0.022 | 0.000 | 0.000 | 0.000 | 0.000 | 0.000 | 0.000 | 0.002 | 10.7 | 0.0773 |
| 0.0 | 0.000 | 0.026 | 0.000 | 0.000 | 0.081 | 0.000 | 0.000 | 0.000 | 0.000 | 0.000 | 0.000 | 0.005 | 21 | 0.163 |
| 0.2 | 0.000 | 0.023 | 0.000 | 0.000 | 0.066 | 0.000 | 0.000 | 0.000 | 0.001 | 0.000 | 0.000 | 0.006 | 35.2 | 0.323 |
| 0.4 | 0.000 | 0.025 | 0.000 | 0.000 | 0.014 | 0.000 | 0.000 | 0.000 | 0.003 | 0.000 | 0.000 | 0.023 | 62.2 | 0.646 |
| 0.6 | 0.001 | 0.053 | 0.000 | 0.001 | 0.002 | 0.001 | 0.000 | 0.000 | 0.008 | 0.000 | 0.000 | 0.057 | 102 | 1.1 |
| 0.8 | 0.001 | 0.053 | 0.000 | 0.001 | 0.002 | 0.001 | 0.001 | 0.000 | 0.020 | 0.000 | 0.000 | 0.053 | 162 | 1.75 |
| 1.0 | 0.001 | 0.092 | 0.000 | 0.001 | 0.005 | 0.002 | 0.001 | 0.000 | 0.043 | 0.000 | 0.000 | 0.112 | 272 | 2.93 |
| 1.2 | 0.001 | 0.142 | 0.001 | 0.001 | 0.010 | 0.002 | 0.001 | 0.000 | 0.032 | 0.000 | 0.000 | 0.245 | 393 | 4.25 |
| 1.4 | 0.001 | 0.134 | 0.001 | 0.001 | 0.008 | 0.001 | 0.000 | 0.000 | 0.017 | 0.000 | 0.000 | 0.257 | 438 | 4.73 |
| 1.6 | 0.000 | 0.137 | 0.000 | 0.001 | 0.004 | 0.001 | 0.000 | 0.000 | 0.015 | 0.000 | 0.000 | 0.202 | 404 | 4.35 |
| 1.8 | 0.000 | 0.172 | 0.000 | 0.001 | 0.003 | 0.002 | 0.000 | 0.000 | 0.028 | 0.001 | 0.000 | 0.169 | 359 | 3.8 |
| 2.0 | 0.001 | 0.272 | 0.000 | 0.001 | 0.005 | 0.004 | 0.000 | 0.000 | 0.054 | 0.001 | 0.001 | 0.152 | 329 | 3.37 |
| 2.2 | 0.001 | 0.437 | 0.000 | 0.004 | 0.007 | 0.009 | 0.000 | 0.000 | 0.049 | 0.001 | 0.001 | 0.118 | 309 | 3.01 |
| 2.4 | 0.001 | 0.742 | 0.000 | 0.010 | 0.011 | 0.023 | 0.000 | 0.001 | 0.031 | 0.000 | 0.002 | 0.089 | 297 | 2.74 |
| 2.6 | 0.001 | 0.957 | 0.001 | 0.013 | 0.013 | 0.029 | 0.000 | 0.001 | 0.023 | 0.000 | 0.002 | 0.076 | 293 | 2.59 |
| 2.8 | 0.002 | 0.947 | 0.001 | 0.014 | 0.015 | 0.021 | 0.000 | 0.001 | 0.021 | 0.001 | 0.002 | 0.065 | 292 | 2.52 |
| 3.0 | 0.002 | 1.086 | 0.001 | 0.018 | 0.019 | 0.022 | 0.000 | 0.002 | 0.019 | 0.001 | 0.002 | 0.059 | 297 | 2.56 |
| 3.2 | 0.003 | 1.161 | 0.001 | 0.023 | 0.020 | 0.031 | 0.000 | 0.002 | 0.019 | 0.001 | 0.002 | 0.063 | 304 | 2.64 |
| 3.4 | 0.003 | 1.063 | 0.001 | 0.020 | 0.020 | 0.032 | 0.000 | 0.002 | 0.020 | 0.001 | 0.002 | 0.067 | 296 | 2.62 |
| 3.6 | 0.002 | 0.832 | 0.001 | 0.018 | 0.021 | 0.024 | 0.000 | 0.002 | 0.018 | 0.001 | 0.002 | 0.068 | 272 | 2.49 |
| 3.8 | 0.002 | 0.650 | 0.002 | 0.017 | 0.022 | 0.018 | 0.000 | 0.001 | 0.017 | 0.001 | 0.002 | 0.064 | 244 | 2.32 |
| 4.0 | 0.002 | 0.550 | 0.002 | 0.019 | 0.024 | 0.013 | 0.000 | 0.002 | 0.016 | 0.001 | 0.003 | 0.058 | 227 | 2.26 |
| 4.2 | 0.003 | 0.530 | 0.004 | 0.022 | 0.032 | 0.009 | 0.000 | 0.004 | 0.018 | 0.001 | 0.005 | 0.056 | 228 | 2.41 |
| 4.4 | 0.004 | 0.595 | 0.008 | 0.024 | 0.052 | 0.007 | 0.001 | 0.007 | 0.024 | 0.001 | 0.007 | 0.059 | 243 | 2.69 |
| 4.6 | 0.005 | 0.642 | 0.014 | 0.023 | 0.074 | 0.006 | 0.001 | 0.007 | 0.023 | 0.002 | 0.007 | 0.060 | 256 | 2.94 |
| 4.8 | 0.006 | 0.616 | 0.014 | 0.024 | 0.079 | 0.005 | 0.001 | 0.008 | 0.024 | 0.003 | 0.006 | 0.057 | 260 | 3.04 |
| 5.0 | 0.005 | 0.607 | 0.012 | 0.029 | 0.080 | 0.005 | 0.001 | 0.009 | 0.031 | 0.004 | 0.006 | 0.059 | 255 | 3.01 |
| 5.2 | 0.004 | 0.574 | 0.009 | 0.033 | 0.072 | 0.006 | 0.002 | 0.008 | 0.033 | 0.004 | 0.006 | 0.052 | 245 | 2.93 |
| 5.4 | 0.004 | 0.539 | 0.014 | 0.027 | 0.076 | 0.004 | 0.002 | 0.007 | 0.031 | 0.004 | 0.006 | 0.040 | 241 | 2.98 |
| 5.6 | 0.005 | 0.638 | 0.023 | 0.016 | 0.127 | 0.003 | 0.004 | 0.005 | 0.037 | 0.006 | 0.004 | 0.047 | 254 | 3.21 |
| 5.8 | 0.005 | 0.633 | 0.023 | 0.010 | 0.135 | 0.002 | 0.006 | 0.004 | 0.056 | 0.007 | 0.003 | 0.065 | 262 | 3.3 |
| 6.0 | 0.004 | 0.432 | 0.016 | 0.008 | 0.085 | 0.002 | 0.005 | 0.002 | 0.056 | 0.005 | 0.002 | 0.068 | 239 | 2.99 |
| 6.2 | 0.002 | 0.268 | 0.009 | 0.006 | 0.053 | 0.001 | 0.004 | 0.002 | 0.033 | 0.004 | 0.001 | 0.062 | 199 | 2.47 |
| 6.4 | 0.002 | 0.221 | 0.006 | 0.003 | 0.058 | 0.001 | 0.003 | 0.001 | 0.021 | 0.003 | 0.001 | 0.048 | 166 | 2.06 |
| 6.6 | 0.003 | 0.273 | 0.008 | 0.002 | 0.095 | 0.000 | 0.005 | 0.002 | 0.019 | 0.004 | 0.002 | 0.039 | 147 | 1.85 |
| 6.8 | 0.002 | 0.235 | 0.007 | 0.001 | 0.083 | 0.000 | 0.006 | 0.001 | 0.017 | 0.004 | 0.001 | 0.036 | 129 | 1.64 |
| 7.0 | 0.001 | 0.131 | 0.004 | 0.001 | 0.043 | 0.000 | 0.002 | 0.000 | 0.009 | 0.003 | 0.001 | 0.037 | 106 | 1.31 |
| 7.2 | 0.000 | 0.078 | 0.002 | 0.000 | 0.025 | 0.000 | 0.001 | 0.000 | 0.003 | 0.001 | 0.000 | 0.036 | 78.5 | 0.938 |
| 7.4 | 0.000 | 0.035 | 0.001 | 0.000 | 0.011 | 0.000 | 0.000 | 0.000 | 0.001 | 0.001 | 0.000 | 0.021 | 47.1 | 0.546 |
| 7.6 | 0.000 | 0.005 | 0.000 | 0.000 | 0.001 | 0.000 | 0.000 | 0.000 | 0.000 | 0.000 | 0.000 | 0.004 | 19.7 | 0.225 |
| 22.0 | 0.001 | 0.000 | 0.000 | 0.000 | 0.000 | 0.000 | 0.000 | 0.000 | 0.000 | 0.000 | 0.000 | 0.000 | 34 | 0.716 |
| 22.2 | 0.036 | 0.000 | 0.000 | 0.003 | 0.000 | 0.002 | 0.000 | 0.000 | 0.000 | 0.000 | 0.000 | 0.000 | 117 | 2.46 |
| 22.4 | 0.184 | 0.001 | 0.000 | 0.017 | 0.001 | 0.008 | 0.000 | 0.000 | 0.000 | 0.000 | 0.000 | 0.000 | 243 | 5.12 |
| 22.6 | 0.229 | 0.001 | 0.000 | 0.019 | 0.001 | 0.009 | 0.000 | 0.000 | 0.000 | 0.000 | 0.000 | 0.000 | 365 | 7.71 |
| 22.8 | 0.244 | 0.001 | 0.001 | 0.009 | 0.009 | 0.004 | 0.000 | 0.000 | 0.000 | 0.000 | 0.001 | 0.001 | 540 | 11.4 |
| 23.0 | 0.529 | 0.002 | 0.005 | 0.009 | 0.029 | 0.005 | 0.000 | 0.003 | 0.001 | 0.000 | 0.001 | 0.001 | 837 | 17.7 |
| 23.2 | 0.814 | 0.003 | 0.007 | 0.021 | 0.024 | 0.011 | 0.001 | 0.007 | 0.005 | 0.001 | 0.002 | 0.002 | 1120 | 23.8 |
| 23.4 | 0.851 | 0.002 | 0.005 | 0.027 | 0.010 | 0.014 | 0.002 | 0.006 | 0.008 | 0.001 | 0.003 | 0.003 | 1230 | 26.1 |
| 23.6 | 0.671 | 0.002 | 0.005 | 0.014 | 0.010 | 0.007 | 0.002 | 0.004 | 0.005 | 0.001 | 0.003 | 0.004 | 1230 | 26.2 |
| 23.8 | 0.857 | 0.003 | 0.009 | 0.020 | 0.027 | 0.010 | 0.003 | 0.002 | 0.003 | 0.002 | 0.002 | 0.003 | 1250 | 26.7 |
| 24.0 | 0.879 | 0.003 | 0.009 | 0.023 | 0.037 | 0.011 | 0.003 | 0.001 | 0.002 | 0.002 | 0.001 | 0.002 | 1140 | 24.4 |
| 24.2 | 0.466 | 0.002 | 0.004 | 0.009 | 0.027 | 0.004 | 0.002 | 0.001 | 0.000 | 0.001 | 0.000 | 0.001 | 841 | 17.9 |
| 24.4 | 0.286 | 0.001 | 0.011 | 0.002 | 0.013 | 0.001 | 0.001 | 0.000 | 0.000 | 0.000 | 0.000 | 0.000 | 544 | 11.7 |
| 24.6 | 0.237 | 0.001 | 0.018 | 0.001 | 0.003 | 0.000 | 0.000 | 0.000 | 0.000 | 0.000 | 0.000 | 0.000 | 343 | 7.49 |
| 24.8 | 0.087 | 0.000 | 0.007 | 0.000 | 0.001 | 0.000 | 0.000 | 0.000 | 0.000 | 0.000 | 0.000 | 0.000 | 181 | 3.98 |
| 25.0 | 0.008 | 0.000 | 0.001 | 0.000 | 0.000 | 0.000 | 0.000 | 0.000 | 0.000 | 0.000 | 0.000 | 0.000 | 63.9 | 1.41 |

The peaks at 1.5 keV are below. A peak's place in LAK is the energy that has the same share of the electrons above it.

| Phase | Binding energy (eV) | In LAK (eV) | Height (b/eV per atom) | Made of |
| --- | --- | --- | --- | --- |
| S324 | 1.4 ± <0.1 | 1.4 | 438 | Pd d 93% |
| S324 | 5.8 ± 0.1 | 5.7 | 262 | Pd d 41%, F p 32% |
| S324 | 23.8 ± 0.5 | 24.3 | 1250 | F s 97% |

### VPdF6, a competing phase

In r²SCAN+U, on a 7×7×6 mesh, the highest filled level is at 1.2497 eV. The settings and the last cycles are below, and then, as a sample of VASP's projections, those of the highest filled band of spin up at the first k-point. The atoms are 6 F, 1 V, 1 Pd, in that order.

```
ENCUT = 500
ISMEAR = 0
SIGMA = 0.03
ISPIN = 2
LDAU = True
LDAUL = -1 2 2
LDAUU = 0.0 2.5 2.5
METAGGA = R2SCAN
LORBIT = 1
RWIGS = 0.85 1.45 1.39

       N       E                     dE             d eps       ncg     rms          rms(c)
DAV:  33    -0.733272685580E+02   -0.14130E-03   -0.15438E-03 35182   0.292E-01    0.250E-02
DAV:  34    -0.733272701694E+02   -0.16114E-05   -0.32034E-05 20970   0.551E-02
   1 F= -.73327270E+02 E0= -.73327270E+02  d E =-.139824E-93  mag=     3.0000

band    38 # energy    1.24967078 # occ.  1.00000000
ion      s     py     pz     px    dxy    dyz    dz2    dxz  x2-y2  fy3x2   fxyz   fyz2    fz3   fxz2   fzx2    fx3    tot
    1  0.000  0.019  0.003  0.069  0.000  0.000  0.000  0.000  0.000  0.000  0.000  0.000  0.000  0.000  0.000  0.000  0.092
    2  0.000  0.007  0.001  0.006  0.000  0.000  0.000  0.000  0.000  0.000  0.000  0.000  0.000  0.000  0.000  0.000  0.014
    3  0.000  0.032  0.012  0.002  0.000  0.000  0.000  0.000  0.000  0.000  0.000  0.000  0.000  0.000  0.000  0.000  0.047
    4  0.000  0.032  0.012  0.002  0.000  0.000  0.000  0.000  0.000  0.000  0.000  0.000  0.000  0.000  0.000  0.000  0.047
    5  0.000  0.007  0.001  0.006  0.000  0.000  0.000  0.000  0.000  0.000  0.000  0.000  0.000  0.000  0.000  0.000  0.014
    6  0.000  0.019  0.003  0.069  0.000  0.000  0.000  0.000  0.000  0.000  0.000  0.000  0.000  0.000  0.000  0.000  0.092
    7  0.000  0.000  0.000  0.000  0.113  0.024  0.003  0.147  0.184  0.000  0.000  0.000  0.000  0.000  0.000  0.000  0.471
    8  0.000  0.000  0.000  0.000  0.030  0.001  0.000  0.121  0.010  0.000  0.000  0.000  0.000  0.000  0.000  0.000  0.163
tot    0.002  0.116  0.032  0.154  0.143  0.025  0.003  0.268  0.194  0.000  0.000  0.000  0.000  0.000  0.000  0.000  0.938
```

In LAK+U, on a 7×7×6 mesh, the highest filled level is at 1.2197 eV. The settings and the last cycles are below, and then, as a sample of VASP's projections, those of the highest filled band of spin up at the first k-point. The atoms are 6 F, 1 V, 1 Pd, in that order.

```
ENCUT = 500
ISMEAR = 0
SIGMA = 0.03
ISPIN = 2
LDAU = True
LDAUL = -1 2 2
LDAUU = 0.0 2.5 2.5
METAGGA = LAK
LORBIT = 1
RWIGS = 0.85 1.45 1.39

       N       E                     dE             d eps       ncg     rms          rms(c)
DAV:  44    -0.398499729327E+01    0.16735E-04   -0.22098E-05 15530   0.540E-02    0.362E-02
DAV:  45    -0.398500405587E+01   -0.67626E-05   -0.33874E-06 14444   0.284E-02
   1 F= -.39850041E+01 E0= -.39850041E+01  d E =-.130468E-15  mag=     3.0000

band    38 # energy    1.21965715 # occ.  1.00000000
ion      s     py     pz     px    dxy    dyz    dz2    dxz  x2-y2  fy3x2   fxyz   fyz2    fz3   fxz2   fzx2    fx3    tot
    1  0.001  0.018  0.003  0.072  0.000  0.000  0.000  0.000  0.000  0.000  0.000  0.000  0.000  0.000  0.000  0.000  0.093
    2  0.000  0.004  0.000  0.005  0.000  0.000  0.000  0.000  0.000  0.000  0.000  0.000  0.000  0.000  0.000  0.000  0.010
    3  0.000  0.036  0.014  0.002  0.000  0.000  0.000  0.000  0.000  0.000  0.000  0.000  0.000  0.000  0.000  0.000  0.053
    4  0.000  0.036  0.014  0.002  0.000  0.000  0.000  0.000  0.000  0.000  0.000  0.000  0.000  0.000  0.000  0.000  0.053
    5  0.000  0.004  0.000  0.005  0.000  0.000  0.000  0.000  0.000  0.000  0.000  0.000  0.000  0.000  0.000  0.000  0.010
    6  0.001  0.018  0.003  0.072  0.000  0.000  0.000  0.000  0.000  0.000  0.000  0.000  0.000  0.000  0.000  0.000  0.093
    7  0.000  0.000  0.000  0.000  0.115  0.024  0.011  0.137  0.157  0.000  0.000  0.000  0.000  0.000  0.000  0.000  0.445
    8  0.000  0.000  0.000  0.000  0.032  0.000  0.001  0.133  0.012  0.000  0.000  0.000  0.000  0.000  0.000  0.000  0.178
tot    0.002  0.116  0.034  0.159  0.148  0.024  0.012  0.271  0.169  0.000  0.000  0.000  0.000  0.000  0.000  0.000  0.936
```

The filled states of r²SCAN+U, per eV and atom, summed from VASP's projections with a Gaussian of standard deviation 0.15 eV, and the two spectra in barns per eV and atom, are below. Rows with next to no filled states are left out.

| Binding energy (eV) | F s | F p | V s | V p | V d | V f | Pd s | Pd p | Pd d | At 1.5 keV | At 6 keV |
| --- | --- | --- | --- | --- | --- | --- | --- | --- | --- | --- | --- |
| -0.2 | 0.000 | 0.002 | 0.000 | 0.000 | 0.004 | 0.000 | 0.000 | 0.000 | 0.001 | 11.5 | 0.105 |
| 0.0 | 0.000 | 0.019 | 0.000 | 0.000 | 0.034 | 0.000 | 0.000 | 0.000 | 0.009 | 31.2 | 0.283 |
| 0.2 | 0.000 | 0.056 | 0.000 | 0.000 | 0.106 | 0.000 | 0.000 | 0.000 | 0.024 | 52.6 | 0.477 |
| 0.4 | 0.000 | 0.063 | 0.000 | 0.000 | 0.130 | 0.000 | 0.001 | 0.000 | 0.023 | 62 | 0.574 |
| 0.6 | 0.000 | 0.030 | 0.000 | 0.000 | 0.059 | 0.000 | 0.000 | 0.000 | 0.012 | 81 | 0.817 |
| 0.8 | 0.001 | 0.044 | 0.000 | 0.001 | 0.012 | 0.001 | 0.000 | 0.000 | 0.048 | 173 | 1.86 |
| 1.0 | 0.002 | 0.125 | 0.001 | 0.003 | 0.015 | 0.003 | 0.000 | 0.000 | 0.155 | 392 | 4.27 |
| 1.2 | 0.003 | 0.212 | 0.001 | 0.004 | 0.028 | 0.005 | 0.000 | 0.000 | 0.360 | 713 | 7.78 |
| 1.4 | 0.002 | 0.287 | 0.001 | 0.004 | 0.037 | 0.006 | 0.000 | 0.000 | 0.663 | 946 | 10.3 |
| 1.6 | 0.001 | 0.188 | 0.001 | 0.003 | 0.027 | 0.004 | 0.000 | 0.000 | 0.519 | 916 | 10 |
| 1.8 | 0.001 | 0.149 | 0.001 | 0.002 | 0.015 | 0.003 | 0.000 | 0.000 | 0.312 | 772 | 8.44 |
| 2.0 | 0.001 | 0.212 | 0.001 | 0.004 | 0.019 | 0.005 | 0.000 | 0.000 | 0.414 | 685 | 7.48 |
| 2.2 | 0.001 | 0.147 | 0.001 | 0.003 | 0.019 | 0.003 | 0.000 | 0.000 | 0.345 | 551 | 6.01 |
| 2.4 | 0.000 | 0.095 | 0.000 | 0.001 | 0.010 | 0.001 | 0.000 | 0.000 | 0.126 | 351 | 3.73 |
| 2.6 | 0.001 | 0.396 | 0.000 | 0.001 | 0.005 | 0.004 | 0.001 | 0.002 | 0.035 | 242 | 2.36 |
| 2.8 | 0.002 | 1.043 | 0.002 | 0.004 | 0.008 | 0.014 | 0.001 | 0.004 | 0.058 | 277 | 2.5 |
| 3.0 | 0.002 | 1.394 | 0.002 | 0.009 | 0.013 | 0.028 | 0.002 | 0.004 | 0.097 | 352 | 3.18 |
| 3.2 | 0.003 | 1.296 | 0.002 | 0.012 | 0.017 | 0.032 | 0.002 | 0.004 | 0.110 | 380 | 3.5 |
| 3.4 | 0.003 | 0.970 | 0.002 | 0.011 | 0.020 | 0.026 | 0.001 | 0.004 | 0.108 | 360 | 3.43 |
| 3.6 | 0.003 | 0.744 | 0.001 | 0.010 | 0.020 | 0.021 | 0.002 | 0.005 | 0.103 | 332 | 3.29 |
| 3.8 | 0.003 | 0.682 | 0.001 | 0.012 | 0.020 | 0.020 | 0.002 | 0.005 | 0.106 | 318 | 3.25 |
| 4.0 | 0.003 | 0.586 | 0.001 | 0.013 | 0.023 | 0.018 | 0.002 | 0.005 | 0.116 | 307 | 3.2 |
| 4.2 | 0.003 | 0.509 | 0.001 | 0.018 | 0.030 | 0.013 | 0.002 | 0.004 | 0.106 | 290 | 3.07 |
| 4.4 | 0.003 | 0.561 | 0.002 | 0.030 | 0.043 | 0.011 | 0.002 | 0.006 | 0.076 | 274 | 2.96 |
| 4.6 | 0.003 | 0.683 | 0.003 | 0.046 | 0.059 | 0.011 | 0.003 | 0.009 | 0.062 | 275 | 3.05 |
| 4.8 | 0.004 | 0.771 | 0.005 | 0.053 | 0.074 | 0.011 | 0.004 | 0.011 | 0.063 | 290 | 3.29 |
| 5.0 | 0.004 | 0.781 | 0.007 | 0.048 | 0.089 | 0.009 | 0.006 | 0.011 | 0.073 | 301 | 3.5 |
| 5.2 | 0.004 | 0.718 | 0.010 | 0.036 | 0.101 | 0.007 | 0.006 | 0.009 | 0.077 | 300 | 3.6 |
| 5.4 | 0.003 | 0.641 | 0.017 | 0.023 | 0.109 | 0.005 | 0.007 | 0.008 | 0.073 | 291 | 3.68 |
| 5.6 | 0.003 | 0.615 | 0.029 | 0.014 | 0.123 | 0.003 | 0.007 | 0.008 | 0.070 | 282 | 3.82 |
| 5.8 | 0.004 | 0.620 | 0.036 | 0.009 | 0.142 | 0.002 | 0.010 | 0.008 | 0.067 | 262 | 3.78 |
| 6.0 | 0.003 | 0.485 | 0.027 | 0.006 | 0.121 | 0.002 | 0.015 | 0.006 | 0.049 | 226 | 3.38 |
| 6.2 | 0.001 | 0.307 | 0.014 | 0.005 | 0.080 | 0.001 | 0.014 | 0.003 | 0.044 | 197 | 2.88 |
| 6.4 | 0.001 | 0.198 | 0.009 | 0.005 | 0.044 | 0.001 | 0.007 | 0.001 | 0.073 | 200 | 2.67 |
| 6.6 | 0.000 | 0.194 | 0.010 | 0.004 | 0.044 | 0.001 | 0.003 | 0.001 | 0.109 | 214 | 2.61 |
| 6.8 | 0.000 | 0.181 | 0.008 | 0.002 | 0.049 | 0.001 | 0.002 | 0.000 | 0.106 | 187 | 2.19 |
| 7.0 | 0.000 | 0.078 | 0.003 | 0.001 | 0.023 | 0.000 | 0.001 | 0.000 | 0.045 | 114 | 1.31 |
| 7.2 | 0.000 | 0.009 | 0.000 | 0.000 | 0.003 | 0.000 | 0.000 | 0.000 | 0.005 | 44.1 | 0.5 |
| 22.8 | 0.015 | 0.000 | 0.000 | 0.001 | 0.000 | 0.000 | 0.000 | 0.000 | 0.000 | 155 | 3.28 |
| 23.0 | 0.179 | 0.000 | 0.000 | 0.008 | 0.001 | 0.004 | 0.000 | 0.001 | 0.001 | 530 | 11.2 |
| 23.2 | 0.691 | 0.001 | 0.001 | 0.027 | 0.008 | 0.013 | 0.001 | 0.002 | 0.003 | 1220 | 25.8 |
| 23.4 | 1.466 | 0.003 | 0.002 | 0.050 | 0.032 | 0.024 | 0.002 | 0.004 | 0.006 | 1920 | 40.7 |
| 23.6 | 1.686 | 0.003 | 0.003 | 0.049 | 0.053 | 0.024 | 0.003 | 0.005 | 0.006 | 2110 | 44.6 |
| 23.8 | 1.024 | 0.003 | 0.008 | 0.018 | 0.046 | 0.008 | 0.002 | 0.003 | 0.004 | 1680 | 35.8 |
| 24.0 | 0.604 | 0.002 | 0.026 | 0.002 | 0.017 | 0.001 | 0.001 | 0.001 | 0.002 | 1090 | 23.5 |
| 24.2 | 0.392 | 0.001 | 0.024 | 0.000 | 0.005 | 0.000 | 0.001 | 0.001 | 0.001 | 622 | 13.5 |
| 24.4 | 0.093 | 0.000 | 0.006 | 0.000 | 0.001 | 0.000 | 0.000 | 0.000 | 0.000 | 277 | 6.07 |
| 24.6 | 0.006 | 0.000 | 0.000 | 0.000 | 0.000 | 0.000 | 0.000 | 0.000 | 0.000 | 82.2 | 1.8 |

The peaks at 1.5 keV are below. A peak's place in LAK is the energy that has the same share of the electrons above it.

| Phase | Binding energy (eV) | In LAK (eV) | Height (b/eV per atom) | Made of |
| --- | --- | --- | --- | --- |
| VPdF6 | 1.5 ± <0.1 | 1.5 | 962 | Pd d 96% |
| VPdF6 | 3.2 ± 0.1 | 3.1 | 380 | Pd d 49%, F p 46% |
| VPdF6 | 23.6 ± 0.6 | 24.2 | 2110 | F s 98% |

### VF5, a competing phase

In r²SCAN, on a 5×4×2 mesh, the highest filled level is at -2.8405 eV. The settings and the last cycles are below, and then, as a sample of VASP's projections, those of the highest filled band at the first k-point. The atoms are 40 F, 8 V, in that order.

```
ENCUT = 500
ISMEAR = 0
SIGMA = 0.03
METAGGA = R2SCAN
LORBIT = 1
RWIGS = 0.85 1.45

       N       E                     dE             d eps       ncg     rms          rms(c)
DAV:   8    -0.393642995571E+03   -0.57725E-04   -0.10091E-03 13512   0.211E-01    0.351E-02
DAV:   9    -0.393642964083E+03    0.31488E-04   -0.61369E-05  5240   0.952E-02
   1 F= -.39364296E+03 E0= -.39364296E+03  d E =-.439914E-19

band   192 # energy   -2.86185509 # occ.  2.00000000
ion      s     py     pz     px    dxy    dyz    dz2    dxz  x2-y2  fy3x2   fxyz   fyz2    fz3   fxz2   fzx2    fx3    tot
    1  0.000  0.000  0.005  0.002  0.000  0.000  0.000  0.000  0.000  0.000  0.000  0.000  0.000  0.000  0.000  0.000  0.007
    2  0.000  0.000  0.005  0.002  0.000  0.000  0.000  0.000  0.000  0.000  0.000  0.000  0.000  0.000  0.000  0.000  0.007
    3  0.000  0.000  0.005  0.002  0.000  0.000  0.000  0.000  0.000  0.000  0.000  0.000  0.000  0.000  0.000  0.000  0.007
    4  0.000  0.000  0.005  0.002  0.000  0.000  0.000  0.000  0.000  0.000  0.000  0.000  0.000  0.000  0.000  0.000  0.007
    5  0.000  0.000  0.005  0.002  0.000  0.000  0.000  0.000  0.000  0.000  0.000  0.000  0.000  0.000  0.000  0.000  0.007
    6  0.000  0.000  0.005  0.002  0.000  0.000  0.000  0.000  0.000  0.000  0.000  0.000  0.000  0.000  0.000  0.000  0.007
    7  0.000  0.000  0.005  0.002  0.000  0.000  0.000  0.000  0.000  0.000  0.000  0.000  0.000  0.000  0.000  0.000  0.007
    8  0.000  0.000  0.005  0.002  0.000  0.000  0.000  0.000  0.000  0.000  0.000  0.000  0.000  0.000  0.000  0.000  0.007
    9  0.000  0.000  0.010  0.007  0.000  0.000  0.000  0.000  0.000  0.000  0.000  0.000  0.000  0.000  0.000  0.000  0.017
   10  0.000  0.000  0.010  0.007  0.000  0.000  0.000  0.000  0.000  0.000  0.000  0.000  0.000  0.000  0.000  0.000  0.017
   11  0.000  0.000  0.010  0.007  0.000  0.000  0.000  0.000  0.000  0.000  0.000  0.000  0.000  0.000  0.000  0.000  0.017
   12  0.000  0.000  0.010  0.007  0.000  0.000  0.000  0.000  0.000  0.000  0.000  0.000  0.000  0.000  0.000  0.000  0.017
   13  0.000  0.000  0.000  0.020  0.000  0.000  0.000  0.000  0.000  0.000  0.000  0.000  0.000  0.000  0.000  0.000  0.020
   14  0.000  0.000  0.000  0.020  0.000  0.000  0.000  0.000  0.000  0.000  0.000  0.000  0.000  0.000  0.000  0.000  0.020
   15  0.000  0.000  0.000  0.020  0.000  0.000  0.000  0.000  0.000  0.000  0.000  0.000  0.000  0.000  0.000  0.000  0.020
   16  0.000  0.000  0.000  0.020  0.000  0.000  0.000  0.000  0.000  0.000  0.000  0.000  0.000  0.000  0.000  0.000  0.020
   17  0.000  0.000  0.001  0.002  0.000  0.000  0.000  0.000  0.000  0.000  0.000  0.000  0.000  0.000  0.000  0.000  0.003
   18  0.000  0.000  0.001  0.002  0.000  0.000  0.000  0.000  0.000  0.000  0.000  0.000  0.000  0.000  0.000  0.000  0.003
   19  0.000  0.000  0.001  0.002  0.000  0.000  0.000  0.000  0.000  0.000  0.000  0.000  0.000  0.000  0.000  0.000  0.003
   20  0.000  0.000  0.001  0.002  0.000  0.000  0.000  0.000  0.000  0.000  0.000  0.000  0.000  0.000  0.000  0.000  0.003
   21  0.000  0.000  0.001  0.002  0.000  0.000  0.000  0.000  0.000  0.000  0.000  0.000  0.000  0.000  0.000  0.000  0.003
   22  0.000  0.000  0.001  0.002  0.000  0.000  0.000  0.000  0.000  0.000  0.000  0.000  0.000  0.000  0.000  0.000  0.003
   23  0.000  0.000  0.001  0.002  0.000  0.000  0.000  0.000  0.000  0.000  0.000  0.000  0.000  0.000  0.000  0.000  0.003
   24  0.000  0.000  0.001  0.002  0.000  0.000  0.000  0.000  0.000  0.000  0.000  0.000  0.000  0.000  0.000  0.000  0.003
   25  0.000  0.000  0.050  0.001  0.000  0.000  0.000  0.000  0.000  0.000  0.000  0.000  0.000  0.000  0.000  0.000  0.051
   26  0.000  0.000  0.050  0.001  0.000  0.000  0.000  0.000  0.000  0.000  0.000  0.000  0.000  0.000  0.000  0.000  0.051
   27  0.000  0.000  0.050  0.001  0.000  0.000  0.000  0.000  0.000  0.000  0.000  0.000  0.000  0.000  0.000  0.000  0.051
   28  0.000  0.000  0.050  0.001  0.000  0.000  0.000  0.000  0.000  0.000  0.000  0.000  0.000  0.000  0.000  0.000  0.051
   29  0.000  0.000  0.050  0.001  0.000  0.000  0.000  0.000  0.000  0.000  0.000  0.000  0.000  0.000  0.000  0.000  0.051
   30  0.000  0.000  0.050  0.001  0.000  0.000  0.000  0.000  0.000  0.000  0.000  0.000  0.000  0.000  0.000  0.000  0.051
   31  0.000  0.000  0.050  0.001  0.000  0.000  0.000  0.000  0.000  0.000  0.000  0.000  0.000  0.000  0.000  0.000  0.051
   32  0.000  0.000  0.050  0.001  0.000  0.000  0.000  0.000  0.000  0.000  0.000  0.000  0.000  0.000  0.000  0.000  0.051
   33  0.000  0.000  0.007  0.014  0.000  0.000  0.000  0.000  0.000  0.000  0.000  0.000  0.000  0.000  0.000  0.000  0.021
   34  0.000  0.000  0.007  0.014  0.000  0.000  0.000  0.000  0.000  0.000  0.000  0.000  0.000  0.000  0.000  0.000  0.021
   35  0.000  0.000  0.007  0.014  0.000  0.000  0.000  0.000  0.000  0.000  0.000  0.000  0.000  0.000  0.000  0.000  0.021
   36  0.000  0.000  0.007  0.014  0.000  0.000  0.000  0.000  0.000  0.000  0.000  0.000  0.000  0.000  0.000  0.000  0.021
   37  0.000  0.000  0.000  0.025  0.000  0.000  0.000  0.000  0.000  0.000  0.000  0.000  0.000  0.000  0.000  0.000  0.025
   38  0.000  0.000  0.000  0.025  0.000  0.000  0.000  0.000  0.000  0.000  0.000  0.000  0.000  0.000  0.000  0.000  0.025
   39  0.000  0.000  0.000  0.025  0.000  0.000  0.000  0.000  0.000  0.000  0.000  0.000  0.000  0.000  0.000  0.000  0.025
   40  0.000  0.000  0.000  0.025  0.000  0.000  0.000  0.000  0.000  0.000  0.000  0.000  0.000  0.000  0.000  0.000  0.025
   41  0.000  0.000  0.000  0.000  0.000  0.000  0.000  0.001  0.000  0.000  0.000  0.000  0.000  0.000  0.000  0.001  0.003
   42  0.000  0.000  0.000  0.000  0.000  0.000  0.000  0.001  0.000  0.000  0.000  0.000  0.000  0.000  0.000  0.001  0.003
   43  0.000  0.000  0.000  0.000  0.000  0.000  0.000  0.001  0.000  0.000  0.000  0.000  0.000  0.000  0.000  0.001  0.003
   44  0.000  0.000  0.000  0.000  0.000  0.000  0.000  0.001  0.000  0.000  0.000  0.000  0.000  0.000  0.000  0.001  0.003
   45  0.000  0.000  0.000  0.000  0.000  0.000  0.001  0.001  0.001  0.000  0.000  0.000  0.000  0.000  0.000  0.001  0.003
   46  0.000  0.000  0.000  0.000  0.000  0.000  0.001  0.001  0.001  0.000  0.000  0.000  0.000  0.000  0.000  0.001  0.003
   47  0.000  0.000  0.000  0.000  0.000  0.000  0.001  0.001  0.001  0.000  0.000  0.000  0.000  0.000  0.000  0.001  0.003
   48  0.000  0.000  0.000  0.000  0.000  0.000  0.001  0.001  0.001  0.000  0.000  0.000  0.000  0.000  0.000  0.001  0.003
tot    0.004  0.000  0.518  0.304  0.000  0.000  0.002  0.009  0.004  0.000  0.000  0.000  0.000  0.000  0.000  0.005  0.847
```

In LAK, on a 5×4×2 mesh, the highest filled level is at -2.8307 eV. The settings and the last cycles are below, and then, as a sample of VASP's projections, those of the highest filled band at the first k-point. The atoms are 40 F, 8 V, in that order.

```
ENCUT = 500
ISMEAR = 0
SIGMA = 0.03
METAGGA = LAK
LORBIT = 1
RWIGS = 0.85 1.45

       N       E                     dE             d eps       ncg     rms          rms(c)
DAV:   8    -0.222731397304E+03   -0.18678E-03   -0.20439E-04  6896   0.152E-01    0.333E-02
DAV:   9    -0.222731384678E+03    0.12626E-04   -0.55772E-05  5184   0.120E-01
   1 F= -.22273138E+03 E0= -.22273138E+03  d E =-.309602E-36

band   192 # energy   -2.85171602 # occ.  2.00000000
ion      s     py     pz     px    dxy    dyz    dz2    dxz  x2-y2  fy3x2   fxyz   fyz2    fz3   fxz2   fzx2    fx3    tot
    1  0.000  0.000  0.005  0.002  0.000  0.000  0.000  0.000  0.000  0.000  0.000  0.000  0.000  0.000  0.000  0.000  0.007
    2  0.000  0.000  0.005  0.002  0.000  0.000  0.000  0.000  0.000  0.000  0.000  0.000  0.000  0.000  0.000  0.000  0.007
    3  0.000  0.000  0.005  0.002  0.000  0.000  0.000  0.000  0.000  0.000  0.000  0.000  0.000  0.000  0.000  0.000  0.007
    4  0.000  0.000  0.005  0.002  0.000  0.000  0.000  0.000  0.000  0.000  0.000  0.000  0.000  0.000  0.000  0.000  0.007
    5  0.000  0.000  0.005  0.002  0.000  0.000  0.000  0.000  0.000  0.000  0.000  0.000  0.000  0.000  0.000  0.000  0.007
    6  0.000  0.000  0.005  0.002  0.000  0.000  0.000  0.000  0.000  0.000  0.000  0.000  0.000  0.000  0.000  0.000  0.007
    7  0.000  0.000  0.005  0.002  0.000  0.000  0.000  0.000  0.000  0.000  0.000  0.000  0.000  0.000  0.000  0.000  0.007
    8  0.000  0.000  0.005  0.002  0.000  0.000  0.000  0.000  0.000  0.000  0.000  0.000  0.000  0.000  0.000  0.000  0.007
    9  0.000  0.000  0.010  0.007  0.000  0.000  0.000  0.000  0.000  0.000  0.000  0.000  0.000  0.000  0.000  0.000  0.017
   10  0.000  0.000  0.010  0.007  0.000  0.000  0.000  0.000  0.000  0.000  0.000  0.000  0.000  0.000  0.000  0.000  0.017
   11  0.000  0.000  0.010  0.007  0.000  0.000  0.000  0.000  0.000  0.000  0.000  0.000  0.000  0.000  0.000  0.000  0.017
   12  0.000  0.000  0.010  0.007  0.000  0.000  0.000  0.000  0.000  0.000  0.000  0.000  0.000  0.000  0.000  0.000  0.017
   13  0.000  0.000  0.000  0.020  0.000  0.000  0.000  0.000  0.000  0.000  0.000  0.000  0.000  0.000  0.000  0.000  0.021
   14  0.000  0.000  0.000  0.020  0.000  0.000  0.000  0.000  0.000  0.000  0.000  0.000  0.000  0.000  0.000  0.000  0.021
   15  0.000  0.000  0.000  0.020  0.000  0.000  0.000  0.000  0.000  0.000  0.000  0.000  0.000  0.000  0.000  0.000  0.021
   16  0.000  0.000  0.000  0.020  0.000  0.000  0.000  0.000  0.000  0.000  0.000  0.000  0.000  0.000  0.000  0.000  0.021
   17  0.000  0.000  0.001  0.002  0.000  0.000  0.000  0.000  0.000  0.000  0.000  0.000  0.000  0.000  0.000  0.000  0.003
   18  0.000  0.000  0.001  0.002  0.000  0.000  0.000  0.000  0.000  0.000  0.000  0.000  0.000  0.000  0.000  0.000  0.003
   19  0.000  0.000  0.001  0.002  0.000  0.000  0.000  0.000  0.000  0.000  0.000  0.000  0.000  0.000  0.000  0.000  0.003
   20  0.000  0.000  0.001  0.002  0.000  0.000  0.000  0.000  0.000  0.000  0.000  0.000  0.000  0.000  0.000  0.000  0.003
   21  0.000  0.000  0.001  0.002  0.000  0.000  0.000  0.000  0.000  0.000  0.000  0.000  0.000  0.000  0.000  0.000  0.003
   22  0.000  0.000  0.001  0.002  0.000  0.000  0.000  0.000  0.000  0.000  0.000  0.000  0.000  0.000  0.000  0.000  0.003
   23  0.000  0.000  0.001  0.002  0.000  0.000  0.000  0.000  0.000  0.000  0.000  0.000  0.000  0.000  0.000  0.000  0.003
   24  0.000  0.000  0.001  0.002  0.000  0.000  0.000  0.000  0.000  0.000  0.000  0.000  0.000  0.000  0.000  0.000  0.003
   25  0.000  0.000  0.049  0.001  0.000  0.000  0.000  0.000  0.000  0.000  0.000  0.000  0.000  0.000  0.000  0.000  0.050
   26  0.000  0.000  0.049  0.001  0.000  0.000  0.000  0.000  0.000  0.000  0.000  0.000  0.000  0.000  0.000  0.000  0.050
   27  0.000  0.000  0.049  0.001  0.000  0.000  0.000  0.000  0.000  0.000  0.000  0.000  0.000  0.000  0.000  0.000  0.050
   28  0.000  0.000  0.049  0.001  0.000  0.000  0.000  0.000  0.000  0.000  0.000  0.000  0.000  0.000  0.000  0.000  0.050
   29  0.000  0.000  0.049  0.001  0.000  0.000  0.000  0.000  0.000  0.000  0.000  0.000  0.000  0.000  0.000  0.000  0.050
   30  0.000  0.000  0.049  0.001  0.000  0.000  0.000  0.000  0.000  0.000  0.000  0.000  0.000  0.000  0.000  0.000  0.050
   31  0.000  0.000  0.049  0.001  0.000  0.000  0.000  0.000  0.000  0.000  0.000  0.000  0.000  0.000  0.000  0.000  0.050
   32  0.000  0.000  0.049  0.001  0.000  0.000  0.000  0.000  0.000  0.000  0.000  0.000  0.000  0.000  0.000  0.000  0.050
   33  0.000  0.000  0.007  0.014  0.000  0.000  0.000  0.000  0.000  0.000  0.000  0.000  0.000  0.000  0.000  0.000  0.021
   34  0.000  0.000  0.007  0.014  0.000  0.000  0.000  0.000  0.000  0.000  0.000  0.000  0.000  0.000  0.000  0.000  0.021
   35  0.000  0.000  0.007  0.014  0.000  0.000  0.000  0.000  0.000  0.000  0.000  0.000  0.000  0.000  0.000  0.000  0.021
   36  0.000  0.000  0.007  0.014  0.000  0.000  0.000  0.000  0.000  0.000  0.000  0.000  0.000  0.000  0.000  0.000  0.021
   37  0.000  0.000  0.000  0.025  0.000  0.000  0.000  0.000  0.000  0.000  0.000  0.000  0.000  0.000  0.000  0.000  0.026
   38  0.000  0.000  0.000  0.025  0.000  0.000  0.000  0.000  0.000  0.000  0.000  0.000  0.000  0.000  0.000  0.000  0.026
   39  0.000  0.000  0.000  0.025  0.000  0.000  0.000  0.000  0.000  0.000  0.000  0.000  0.000  0.000  0.000  0.000  0.026
   40  0.000  0.000  0.000  0.025  0.000  0.000  0.000  0.000  0.000  0.000  0.000  0.000  0.000  0.000  0.000  0.000  0.026
   41  0.000  0.000  0.000  0.000  0.000  0.000  0.000  0.001  0.000  0.000  0.000  0.000  0.000  0.000  0.000  0.001  0.003
   42  0.000  0.000  0.000  0.000  0.000  0.000  0.000  0.001  0.000  0.000  0.000  0.000  0.000  0.000  0.000  0.001  0.003
   43  0.000  0.000  0.000  0.000  0.000  0.000  0.000  0.001  0.000  0.000  0.000  0.000  0.000  0.000  0.000  0.001  0.003
   44  0.000  0.000  0.000  0.000  0.000  0.000  0.000  0.001  0.000  0.000  0.000  0.000  0.000  0.000  0.000  0.001  0.003
   45  0.000  0.000  0.000  0.000  0.000  0.000  0.001  0.001  0.001  0.000  0.000  0.000  0.000  0.000  0.000  0.001  0.003
   46  0.000  0.000  0.000  0.000  0.000  0.000  0.001  0.001  0.001  0.000  0.000  0.000  0.000  0.000  0.000  0.001  0.003
   47  0.000  0.000  0.000  0.000  0.000  0.000  0.001  0.001  0.001  0.000  0.000  0.000  0.000  0.000  0.000  0.001  0.003
   48  0.000  0.000  0.000  0.000  0.000  0.000  0.001  0.001  0.001  0.000  0.000  0.000  0.000  0.000  0.000  0.001  0.003
tot    0.004  0.000  0.512  0.309  0.000  0.000  0.002  0.009  0.004  0.000  0.000  0.000  0.000  0.000  0.000  0.005  0.846
```

The filled states of r²SCAN, per eV and atom, summed from VASP's projections with a Gaussian of standard deviation 0.15 eV, and the two spectra in barns per eV and atom, are below. Rows with next to no filled states are left out.

| Binding energy (eV) | F s | F p | V s | V p | V d | V f | At 1.5 keV | At 6 keV |
| --- | --- | --- | --- | --- | --- | --- | --- | --- |
| -0.4 | 0.000 | 0.004 | 0.000 | 0.000 | 0.000 | 0.000 | 10.4 | 0.0603 |
| -0.2 | 0.000 | 0.099 | 0.000 | 0.001 | 0.001 | 0.001 | 39.5 | 0.227 |
| 0.0 | 0.000 | 0.613 | 0.000 | 0.004 | 0.007 | 0.006 | 90.5 | 0.517 |
| 0.2 | 0.001 | 1.050 | 0.000 | 0.005 | 0.010 | 0.016 | 139 | 0.79 |
| 0.4 | 0.000 | 1.094 | 0.000 | 0.004 | 0.009 | 0.037 | 170 | 0.962 |
| 0.6 | 0.000 | 1.269 | 0.000 | 0.007 | 0.011 | 0.058 | 190 | 1.09 |
| 0.8 | 0.001 | 1.324 | 0.001 | 0.015 | 0.012 | 0.067 | 203 | 1.21 |
| 1.0 | 0.001 | 1.392 | 0.001 | 0.022 | 0.014 | 0.074 | 198 | 1.23 |
| 1.2 | 0.001 | 1.050 | 0.001 | 0.023 | 0.012 | 0.056 | 169 | 1.12 |
| 1.4 | 0.002 | 0.597 | 0.002 | 0.026 | 0.012 | 0.027 | 139 | 1.03 |
| 1.6 | 0.004 | 0.599 | 0.002 | 0.047 | 0.019 | 0.018 | 134 | 1.13 |
| 1.8 | 0.005 | 0.702 | 0.002 | 0.066 | 0.022 | 0.017 | 147 | 1.37 |
| 2.0 | 0.006 | 0.695 | 0.007 | 0.078 | 0.022 | 0.014 | 160 | 1.66 |
| 2.2 | 0.006 | 0.672 | 0.017 | 0.084 | 0.028 | 0.013 | 164 | 1.94 |
| 2.4 | 0.006 | 0.574 | 0.030 | 0.059 | 0.048 | 0.011 | 166 | 2.17 |
| 2.6 | 0.007 | 0.650 | 0.044 | 0.034 | 0.124 | 0.012 | 173 | 2.29 |
| 2.8 | 0.006 | 0.728 | 0.034 | 0.024 | 0.195 | 0.012 | 181 | 2.23 |
| 3.0 | 0.007 | 0.738 | 0.027 | 0.024 | 0.225 | 0.010 | 189 | 2.14 |
| 3.2 | 0.009 | 0.804 | 0.029 | 0.026 | 0.267 | 0.008 | 192 | 2.08 |
| 3.4 | 0.009 | 0.727 | 0.026 | 0.018 | 0.260 | 0.006 | 183 | 1.91 |
| 3.6 | 0.009 | 0.624 | 0.018 | 0.012 | 0.259 | 0.004 | 161 | 1.62 |
| 3.8 | 0.009 | 0.520 | 0.011 | 0.010 | 0.247 | 0.003 | 133 | 1.29 |
| 4.0 | 0.005 | 0.284 | 0.009 | 0.004 | 0.145 | 0.001 | 111 | 1.11 |
| 4.2 | 0.006 | 0.432 | 0.020 | 0.004 | 0.237 | 0.001 | 101 | 1.03 |
| 4.4 | 0.005 | 0.340 | 0.012 | 0.002 | 0.196 | 0.000 | 77.1 | 0.779 |
| 4.6 | 0.001 | 0.067 | 0.002 | 0.000 | 0.040 | 0.000 | 38.2 | 0.373 |
| 4.8 | 0.000 | 0.003 | 0.000 | 0.000 | 0.002 | 0.000 | 11.1 | 0.104 |
| 20.4 | 0.002 | 0.000 | 0.000 | 0.000 | 0.000 | 0.000 | 85.8 | 1.8 |
| 20.6 | 0.064 | 0.000 | 0.000 | 0.006 | 0.001 | 0.003 | 361 | 7.6 |
| 20.8 | 0.527 | 0.002 | 0.000 | 0.044 | 0.006 | 0.020 | 894 | 18.8 |
| 21.0 | 1.180 | 0.003 | 0.001 | 0.080 | 0.019 | 0.041 | 1370 | 28.8 |
| 21.2 | 0.907 | 0.002 | 0.002 | 0.047 | 0.025 | 0.026 | 1490 | 31.4 |
| 21.4 | 0.786 | 0.005 | 0.005 | 0.030 | 0.075 | 0.012 | 1560 | 32.8 |
| 21.6 | 1.316 | 0.009 | 0.013 | 0.055 | 0.134 | 0.021 | 1680 | 35.7 |
| 21.8 | 1.063 | 0.007 | 0.036 | 0.041 | 0.075 | 0.022 | 1530 | 32.7 |
| 22.0 | 0.653 | 0.004 | 0.053 | 0.013 | 0.017 | 0.013 | 1060 | 23.1 |
| 22.2 | 0.278 | 0.002 | 0.029 | 0.002 | 0.002 | 0.004 | 560 | 12.3 |
| 22.4 | 0.044 | 0.000 | 0.005 | 0.000 | 0.000 | 0.001 | 210 | 4.66 |
| 22.6 | 0.002 | 0.000 | 0.000 | 0.000 | 0.000 | 0.000 | 51.2 | 1.14 |

The peaks at 1.5 keV are below. A peak's place in LAK is the energy that has the same share of the electrons above it.

| Phase | Binding energy (eV) | In LAK (eV) | Height (b/eV per atom) | Made of |
| --- | --- | --- | --- | --- |
| VF5 | 0.9 ± <0.1 | 0.9 | 204 | F p 94% |
| VF5 | 3.2 ± <0.1 | 3.2 | 192 | F p 58%, V d 19%, V s 10% |
| VF5 | 21.6 ± 0.6 | 22.2 | 1680 | F s 97% |

### MnPdF6, a competing phase

In r²SCAN+U, on a 8×7×6 mesh, the highest filled level is at 0.3405 eV. The settings and the last cycles are below, and then, as a sample of VASP's projections, those of the highest filled band of spin up at the first k-point. The atoms are 6 F, 1 Mn, 1 Pd, in that order.

```
ENCUT = 500
ISMEAR = 0
SIGMA = 0.03
ISPIN = 2
LDAU = True
LDAUL = -1 2 2
LDAUU = 0.0 2.5 2.5
METAGGA = R2SCAN
LORBIT = 1
RWIGS = 0.85 1.39 1.39

       N       E                     dE             d eps       ncg     rms          rms(c)
DAV:  19    -0.714580335896E+02   -0.90810E-05   -0.15248E-05 26984   0.374E-02    0.192E-02
DAV:  20    -0.714580354423E+02   -0.18527E-05   -0.25571E-05 23840   0.702E-02
   1 F= -.71458035E+02 E0= -.71458035E+02  d E =-.364022E-79  mag=     5.0001

band    40 # energy    0.11887622 # occ.  1.00000000
ion      s     py     pz     px    dxy    dyz    dz2    dxz  x2-y2  fy3x2   fxyz   fyz2    fz3   fxz2   fzx2    fx3    tot
    1  0.000  0.002  0.003  0.019  0.000  0.000  0.000  0.000  0.000  0.000  0.000  0.000  0.000  0.000  0.000  0.000  0.025
    2  0.001  0.039  0.003  0.001  0.000  0.000  0.000  0.000  0.000  0.000  0.000  0.000  0.000  0.000  0.000  0.000  0.043
    3  0.002  0.046  0.012  0.073  0.000  0.000  0.000  0.000  0.000  0.000  0.000  0.000  0.000  0.000  0.000  0.000  0.133
    4  0.001  0.039  0.003  0.001  0.000  0.000  0.000  0.000  0.000  0.000  0.000  0.000  0.000  0.000  0.000  0.000  0.043
    5  0.000  0.002  0.003  0.019  0.000  0.000  0.000  0.000  0.000  0.000  0.000  0.000  0.000  0.000  0.000  0.000  0.025
    6  0.002  0.046  0.012  0.073  0.000  0.000  0.000  0.000  0.000  0.000  0.000  0.000  0.000  0.000  0.000  0.000  0.133
    7  0.000  0.000  0.000  0.000  0.037  0.005  0.000  0.068  0.025  0.000  0.000  0.000  0.000  0.000  0.000  0.000  0.135
    8  0.000  0.000  0.000  0.000  0.063  0.019  0.000  0.256  0.043  0.000  0.000  0.000  0.000  0.000  0.000  0.000  0.382
tot    0.005  0.174  0.036  0.185  0.100  0.025  0.000  0.325  0.068  0.000  0.000  0.000  0.000  0.000  0.000  0.000  0.918
```

In LAK+U, on a 8×7×6 mesh, the highest filled level is at 0.4181 eV. The settings and the last cycles are below, and then, as a sample of VASP's projections, those of the highest filled band of spin up at the first k-point. The atoms are 6 F, 1 Mn, 1 Pd, in that order.

```
ENCUT = 500
ISMEAR = 0
SIGMA = 0.03
ISPIN = 2
LDAU = True
LDAUL = -1 2 2
LDAUU = 0.0 2.5 2.5
METAGGA = LAK
LORBIT = 1
RWIGS = 0.85 1.39 1.39

       N       E                     dE             d eps       ncg     rms          rms(c)
DAV:  20     0.550327836065E+00   -0.19889E-04   -0.24657E-05 32560   0.959E-02    0.137E-02
DAV:  21     0.550331599692E+00    0.37636E-05   -0.72224E-06 25432   0.522E-02
   1 F= 0.55033160E+00 E0= 0.55033160E+00  d E =-.271097E-25  mag=     4.9998

band    40 # energy    0.14952504 # occ.  1.00000000
ion      s     py     pz     px    dxy    dyz    dz2    dxz  x2-y2  fy3x2   fxyz   fyz2    fz3   fxz2   fzx2    fx3    tot
    1  0.000  0.002  0.005  0.020  0.000  0.000  0.000  0.000  0.000  0.000  0.000  0.000  0.000  0.000  0.000  0.000  0.027
    2  0.001  0.038  0.002  0.000  0.000  0.000  0.000  0.000  0.000  0.000  0.000  0.000  0.000  0.000  0.000  0.000  0.041
    3  0.002  0.045  0.013  0.072  0.000  0.000  0.000  0.000  0.000  0.000  0.000  0.000  0.000  0.000  0.000  0.000  0.133
    4  0.001  0.038  0.002  0.000  0.000  0.000  0.000  0.000  0.000  0.000  0.000  0.000  0.000  0.000  0.000  0.000  0.041
    5  0.000  0.002  0.005  0.020  0.000  0.000  0.000  0.000  0.000  0.000  0.000  0.000  0.000  0.000  0.000  0.000  0.027
    6  0.002  0.045  0.013  0.072  0.000  0.000  0.000  0.000  0.000  0.000  0.000  0.000  0.000  0.000  0.000  0.000  0.133
    7  0.000  0.000  0.000  0.000  0.034  0.008  0.000  0.063  0.017  0.000  0.000  0.000  0.000  0.000  0.000  0.000  0.122
    8  0.000  0.000  0.000  0.000  0.054  0.017  0.000  0.265  0.057  0.000  0.000  0.000  0.000  0.000  0.000  0.000  0.394
tot    0.006  0.170  0.040  0.185  0.088  0.026  0.000  0.329  0.074  0.000  0.000  0.000  0.000  0.000  0.000  0.000  0.917
```

The filled states of r²SCAN+U, per eV and atom, summed from VASP's projections with a Gaussian of standard deviation 0.15 eV, and the two spectra in barns per eV and atom, are below. Rows with next to no filled states are left out.

| Binding energy (eV) | F s | F p | Mn s | Mn p | Mn d | Mn f | Pd s | Pd p | Pd d | Pd f | At 1.5 keV | At 6 keV |
| --- | --- | --- | --- | --- | --- | --- | --- | --- | --- | --- | --- | --- |
| -0.4 | 0.000 | 0.001 | 0.000 | 0.000 | 0.000 | 0.000 | 0.000 | 0.000 | 0.001 | 0.000 | 30.8 | 0.334 |
| -0.2 | 0.000 | 0.018 | 0.000 | 0.000 | 0.001 | 0.000 | 0.000 | 0.000 | 0.020 | 0.000 | 125 | 1.36 |
| 0.0 | 0.002 | 0.131 | 0.001 | 0.003 | 0.012 | 0.002 | 0.000 | 0.000 | 0.147 | 0.000 | 313 | 3.39 |
| 0.2 | 0.004 | 0.246 | 0.001 | 0.004 | 0.033 | 0.004 | 0.000 | 0.000 | 0.292 | 0.000 | 540 | 5.85 |
| 0.4 | 0.002 | 0.215 | 0.001 | 0.003 | 0.024 | 0.003 | 0.000 | 0.000 | 0.375 | 0.000 | 749 | 8.14 |
| 0.6 | 0.001 | 0.218 | 0.001 | 0.002 | 0.013 | 0.003 | 0.000 | 0.000 | 0.552 | 0.000 | 891 | 9.69 |
| 0.8 | 0.001 | 0.222 | 0.001 | 0.002 | 0.025 | 0.003 | 0.000 | 0.000 | 0.501 | 0.000 | 888 | 9.63 |
| 1.0 | 0.001 | 0.271 | 0.001 | 0.002 | 0.044 | 0.004 | 0.000 | 0.000 | 0.402 | 0.000 | 752 | 8.1 |
| 1.2 | 0.001 | 0.215 | 0.001 | 0.002 | 0.041 | 0.003 | 0.000 | 0.000 | 0.286 | 0.000 | 553 | 5.89 |
| 1.4 | 0.001 | 0.159 | 0.001 | 0.001 | 0.039 | 0.002 | 0.000 | 0.000 | 0.133 | 0.000 | 381 | 3.93 |
| 1.6 | 0.001 | 0.436 | 0.001 | 0.002 | 0.087 | 0.003 | 0.001 | 0.001 | 0.083 | 0.002 | 328 | 3.16 |
| 1.8 | 0.002 | 0.957 | 0.001 | 0.004 | 0.134 | 0.009 | 0.002 | 0.004 | 0.120 | 0.004 | 377 | 3.48 |
| 2.0 | 0.003 | 1.260 | 0.002 | 0.006 | 0.119 | 0.018 | 0.003 | 0.006 | 0.124 | 0.004 | 427 | 3.92 |
| 2.2 | 0.003 | 1.328 | 0.002 | 0.008 | 0.080 | 0.024 | 0.003 | 0.006 | 0.114 | 0.004 | 424 | 3.96 |
| 2.4 | 0.004 | 1.066 | 0.002 | 0.008 | 0.053 | 0.021 | 0.003 | 0.005 | 0.105 | 0.003 | 388 | 3.71 |
| 2.6 | 0.004 | 0.831 | 0.001 | 0.007 | 0.043 | 0.018 | 0.003 | 0.006 | 0.101 | 0.002 | 347 | 3.43 |
| 2.8 | 0.004 | 0.699 | 0.001 | 0.006 | 0.036 | 0.016 | 0.002 | 0.006 | 0.100 | 0.002 | 321 | 3.26 |
| 3.0 | 0.003 | 0.553 | 0.001 | 0.006 | 0.037 | 0.014 | 0.002 | 0.005 | 0.103 | 0.001 | 315 | 3.26 |
| 3.2 | 0.002 | 0.405 | 0.001 | 0.007 | 0.055 | 0.011 | 0.002 | 0.003 | 0.128 | 0.001 | 332 | 3.48 |
| 3.4 | 0.003 | 0.426 | 0.001 | 0.012 | 0.070 | 0.010 | 0.002 | 0.003 | 0.160 | 0.001 | 351 | 3.68 |
| 3.6 | 0.003 | 0.461 | 0.001 | 0.016 | 0.064 | 0.008 | 0.002 | 0.003 | 0.137 | 0.001 | 336 | 3.55 |
| 3.8 | 0.003 | 0.477 | 0.002 | 0.027 | 0.048 | 0.007 | 0.002 | 0.005 | 0.092 | 0.002 | 298 | 3.23 |
| 4.0 | 0.003 | 0.566 | 0.002 | 0.046 | 0.039 | 0.008 | 0.003 | 0.008 | 0.064 | 0.003 | 274 | 3.1 |
| 4.2 | 0.003 | 0.656 | 0.003 | 0.058 | 0.042 | 0.008 | 0.004 | 0.011 | 0.060 | 0.003 | 270 | 3.19 |
| 4.4 | 0.003 | 0.639 | 0.004 | 0.055 | 0.047 | 0.007 | 0.006 | 0.010 | 0.066 | 0.002 | 262 | 3.18 |
| 4.6 | 0.002 | 0.480 | 0.006 | 0.041 | 0.042 | 0.005 | 0.007 | 0.007 | 0.059 | 0.002 | 234 | 2.95 |
| 4.8 | 0.002 | 0.328 | 0.009 | 0.022 | 0.053 | 0.003 | 0.006 | 0.006 | 0.041 | 0.001 | 216 | 2.85 |
| 5.0 | 0.004 | 0.432 | 0.019 | 0.013 | 0.131 | 0.002 | 0.006 | 0.008 | 0.045 | 0.002 | 240 | 3.27 |
| 5.2 | 0.006 | 0.577 | 0.037 | 0.009 | 0.233 | 0.002 | 0.011 | 0.007 | 0.055 | 0.002 | 284 | 3.92 |
| 5.4 | 0.005 | 0.560 | 0.047 | 0.006 | 0.300 | 0.001 | 0.015 | 0.004 | 0.056 | 0.001 | 298 | 4.01 |
| 5.6 | 0.003 | 0.355 | 0.023 | 0.006 | 0.289 | 0.001 | 0.007 | 0.002 | 0.056 | 0.000 | 271 | 3.36 |
| 5.8 | 0.001 | 0.253 | 0.014 | 0.004 | 0.253 | 0.001 | 0.002 | 0.002 | 0.051 | 0.000 | 235 | 2.66 |
| 6.0 | 0.001 | 0.221 | 0.013 | 0.002 | 0.194 | 0.000 | 0.003 | 0.002 | 0.053 | 0.000 | 214 | 2.34 |
| 6.2 | 0.000 | 0.211 | 0.009 | 0.002 | 0.159 | 0.000 | 0.004 | 0.002 | 0.073 | 0.000 | 195 | 2.12 |
| 6.4 | 0.000 | 0.152 | 0.004 | 0.001 | 0.111 | 0.000 | 0.003 | 0.001 | 0.064 | 0.000 | 146 | 1.56 |
| 6.6 | 0.000 | 0.037 | 0.001 | 0.000 | 0.027 | 0.000 | 0.001 | 0.000 | 0.017 | 0.000 | 74.7 | 0.785 |
| 6.8 | 0.000 | 0.002 | 0.000 | 0.000 | 0.001 | 0.000 | 0.000 | 0.000 | 0.001 | 0.000 | 23.4 | 0.242 |
| 22.2 | 0.019 | 0.000 | 0.000 | 0.001 | 0.000 | 0.000 | 0.000 | 0.000 | 0.000 | 0.000 | 319 | 6.73 |
| 22.4 | 0.355 | 0.001 | 0.000 | 0.011 | 0.007 | 0.005 | 0.000 | 0.001 | 0.001 | 0.001 | 1060 | 22.4 |
| 22.6 | 1.639 | 0.004 | 0.001 | 0.045 | 0.040 | 0.021 | 0.002 | 0.005 | 0.006 | 0.002 | 2070 | 43.7 |
| 22.8 | 2.185 | 0.005 | 0.001 | 0.053 | 0.065 | 0.025 | 0.003 | 0.006 | 0.008 | 0.003 | 2400 | 50.9 |
| 23.0 | 0.950 | 0.003 | 0.006 | 0.019 | 0.029 | 0.009 | 0.002 | 0.002 | 0.004 | 0.001 | 1780 | 37.9 |
| 23.2 | 0.435 | 0.002 | 0.023 | 0.002 | 0.003 | 0.001 | 0.001 | 0.001 | 0.002 | 0.000 | 1030 | 22.1 |
| 23.4 | 0.415 | 0.002 | 0.028 | 0.000 | 0.000 | 0.000 | 0.001 | 0.001 | 0.001 | 0.000 | 594 | 13 |
| 23.6 | 0.148 | 0.001 | 0.010 | 0.000 | 0.000 | 0.000 | 0.001 | 0.000 | 0.000 | 0.000 | 310 | 6.85 |
| 23.8 | 0.016 | 0.000 | 0.001 | 0.000 | 0.000 | 0.000 | 0.000 | 0.000 | 0.000 | 0.000 | 111 | 2.46 |

The peaks at 1.5 keV are below. A peak's place in LAK is the energy that has the same share of the electrons above it.

| Phase | Binding energy (eV) | In LAK (eV) | Height (b/eV per atom) | Made of |
| --- | --- | --- | --- | --- |
| MnPdF6 | 0.7 ± 0.1 | 0.8 | 910 | Pd d 95% |
| MnPdF6 | 2.1 ± <0.1 | 2.1 | 432 | Pd d 48%, F p 41% |
| MnPdF6 | 5.4 ± <0.1 | 5.4 | 298 | Pd d 33%, Mn d 26%, F p 24% |
| MnPdF6 | 22.8 ± 0.6 | 23.4 | 2400 | F s 98% |

### MnF3, a competing phase

In r²SCAN+U, on a 7×7×6 mesh, the highest filled level is at 0.9185 eV. The settings and the last cycles are below, and then, as a sample of VASP's projections, those of the highest filled band of spin up at the first k-point. The atoms are 6 F, 2 Mn, in that order.

```
ENCUT = 500
ISMEAR = 0
SIGMA = 0.03
ISPIN = 2
LDAU = True
LDAUL = -1 2
LDAUU = 0.0 2.5
METAGGA = R2SCAN
LORBIT = 1
RWIGS = 0.85 1.39

       N       E                     dE             d eps       ncg     rms          rms(c)
DAV:  17    -0.722681576419E+02   -0.13736E-04   -0.80870E-06 23888   0.449E-02    0.724E-03
DAV:  18    -0.722681620350E+02   -0.43931E-05   -0.15788E-06 21752   0.670E-02
   1 F= -.72268162E+02 E0= -.72268162E+02  d E =-.193743E-78  mag=     8.0000

band    40 # energy    0.04362532 # occ.  1.00000000
ion      s     py     pz     px    dxy    dyz    dz2    dxz  x2-y2  fy3x2   fxyz   fyz2    fz3   fxz2   fzx2    fx3    tot
    1  0.001  0.000  0.008  0.029  0.000  0.000  0.000  0.000  0.000  0.000  0.000  0.000  0.000  0.000  0.000  0.000  0.039
    2  0.003  0.071  0.000  0.000  0.000  0.000  0.000  0.000  0.000  0.000  0.000  0.000  0.000  0.000  0.000  0.000  0.074
    3  0.001  0.000  0.008  0.029  0.000  0.000  0.000  0.000  0.000  0.000  0.000  0.000  0.000  0.000  0.000  0.000  0.038
    4  0.001  0.000  0.008  0.029  0.000  0.000  0.000  0.000  0.000  0.000  0.000  0.000  0.000  0.000  0.000  0.000  0.039
    5  0.003  0.071  0.000  0.000  0.000  0.000  0.000  0.000  0.000  0.000  0.000  0.000  0.000  0.000  0.000  0.000  0.074
    6  0.001  0.000  0.008  0.029  0.000  0.000  0.000  0.000  0.000  0.000  0.000  0.000  0.000  0.000  0.000  0.000  0.038
    7  0.001  0.000  0.000  0.000  0.007  0.006  0.000  0.269  0.032  0.000  0.000  0.000  0.000  0.000  0.000  0.000  0.315
    8  0.001  0.000  0.000  0.000  0.007  0.006  0.000  0.269  0.032  0.000  0.000  0.000  0.000  0.000  0.000  0.000  0.316
tot    0.011  0.141  0.033  0.117  0.014  0.012  0.001  0.540  0.064  0.000  0.000  0.000  0.000  0.000  0.000  0.000  0.934
```

In LAK+U, on a 7×7×6 mesh, the highest filled level is at 0.8592 eV. The settings and the last cycles are below, and then, as a sample of VASP's projections, those of the highest filled band of spin up at the first k-point. The atoms are 6 F, 2 Mn, in that order.

```
ENCUT = 500
ISMEAR = 0
SIGMA = 0.03
ISPIN = 2
LDAU = True
LDAUL = -1 2
LDAUU = 0.0 2.5
METAGGA = LAK
LORBIT = 1
RWIGS = 0.85 1.39

       N       E                     dE             d eps       ncg     rms          rms(c)
DAV:  18    -0.317323841931E+02   -0.94555E-05   -0.11840E-05 23632   0.985E-02    0.820E-03
DAV:  19    -0.317323798270E+02    0.43661E-05   -0.92872E-06 23000   0.717E-02
   1 F= -.31732380E+02 E0= -.31732380E+02  d E =-.389192E-20  mag=     8.0000

band    40 # energy    0.00159036 # occ.  1.00000000
ion      s     py     pz     px    dxy    dyz    dz2    dxz  x2-y2  fy3x2   fxyz   fyz2    fz3   fxz2   fzx2    fx3    tot
    1  0.001  0.000  0.011  0.030  0.000  0.000  0.000  0.000  0.000  0.000  0.000  0.000  0.000  0.000  0.000  0.000  0.042
    2  0.002  0.069  0.000  0.000  0.000  0.000  0.000  0.000  0.000  0.000  0.000  0.000  0.000  0.000  0.000  0.000  0.072
    3  0.001  0.000  0.011  0.029  0.000  0.000  0.000  0.000  0.000  0.000  0.000  0.000  0.000  0.000  0.000  0.000  0.041
    4  0.001  0.000  0.011  0.030  0.000  0.000  0.000  0.000  0.000  0.000  0.000  0.000  0.000  0.000  0.000  0.000  0.042
    5  0.002  0.069  0.000  0.000  0.000  0.000  0.000  0.000  0.000  0.000  0.000  0.000  0.000  0.000  0.000  0.000  0.072
    6  0.001  0.000  0.011  0.029  0.000  0.000  0.000  0.000  0.000  0.000  0.000  0.000  0.000  0.000  0.000  0.000  0.041
    7  0.001  0.000  0.000  0.000  0.010  0.006  0.001  0.265  0.028  0.000  0.000  0.000  0.000  0.000  0.000  0.000  0.310
    8  0.001  0.000  0.000  0.000  0.010  0.006  0.000  0.265  0.028  0.000  0.000  0.000  0.000  0.000  0.000  0.000  0.312
tot    0.010  0.137  0.044  0.119  0.020  0.013  0.001  0.531  0.056  0.000  0.000  0.000  0.000  0.000  0.000  0.000  0.932
```

The filled states of r²SCAN+U, per eV and atom, summed from VASP's projections with a Gaussian of standard deviation 0.15 eV, and the two spectra in barns per eV and atom, are below. Rows with next to no filled states are left out.

| Binding energy (eV) | F s | F p | Mn s | Mn p | Mn d | Mn f | At 1.5 keV | At 6 keV |
| --- | --- | --- | --- | --- | --- | --- | --- | --- |
| -0.2 | 0.000 | 0.003 | 0.000 | 0.000 | 0.005 | 0.000 | 5.63 | 0.046 |
| 0.0 | 0.000 | 0.016 | 0.001 | 0.000 | 0.028 | 0.000 | 14.8 | 0.116 |
| 0.2 | 0.001 | 0.036 | 0.002 | 0.001 | 0.063 | 0.001 | 28.7 | 0.214 |
| 0.4 | 0.002 | 0.060 | 0.003 | 0.002 | 0.109 | 0.001 | 44.5 | 0.313 |
| 0.6 | 0.002 | 0.080 | 0.002 | 0.003 | 0.149 | 0.001 | 57.4 | 0.377 |
| 0.8 | 0.003 | 0.093 | 0.001 | 0.003 | 0.178 | 0.001 | 60.6 | 0.372 |
| 1.0 | 0.002 | 0.077 | 0.001 | 0.002 | 0.145 | 0.001 | 48.8 | 0.284 |
| 1.2 | 0.001 | 0.028 | 0.000 | 0.001 | 0.052 | 0.000 | 28.7 | 0.16 |
| 1.4 | 0.000 | 0.006 | 0.000 | 0.000 | 0.010 | 0.000 | 19.8 | 0.0987 |
| 1.6 | 0.000 | 0.033 | 0.000 | 0.000 | 0.034 | 0.000 | 39.1 | 0.179 |
| 1.8 | 0.000 | 0.193 | 0.000 | 0.000 | 0.195 | 0.001 | 85.7 | 0.395 |
| 2.0 | 0.001 | 0.366 | 0.001 | 0.001 | 0.363 | 0.003 | 132 | 0.632 |
| 2.2 | 0.001 | 0.354 | 0.002 | 0.003 | 0.337 | 0.004 | 160 | 0.817 |
| 2.4 | 0.002 | 0.472 | 0.003 | 0.005 | 0.331 | 0.007 | 183 | 1.02 |
| 2.6 | 0.002 | 0.912 | 0.004 | 0.007 | 0.272 | 0.014 | 211 | 1.24 |
| 2.8 | 0.002 | 1.241 | 0.004 | 0.008 | 0.135 | 0.023 | 229 | 1.41 |
| 3.0 | 0.003 | 1.345 | 0.004 | 0.013 | 0.100 | 0.028 | 231 | 1.48 |
| 3.2 | 0.004 | 1.180 | 0.004 | 0.016 | 0.105 | 0.024 | 215 | 1.42 |
| 3.4 | 0.004 | 0.952 | 0.003 | 0.017 | 0.092 | 0.019 | 185 | 1.24 |
| 3.6 | 0.004 | 0.754 | 0.002 | 0.015 | 0.072 | 0.016 | 151 | 1.02 |
| 3.8 | 0.003 | 0.548 | 0.001 | 0.011 | 0.071 | 0.011 | 122 | 0.811 |
| 4.0 | 0.002 | 0.392 | 0.001 | 0.008 | 0.101 | 0.008 | 105 | 0.677 |
| 4.2 | 0.002 | 0.326 | 0.001 | 0.008 | 0.136 | 0.007 | 106 | 0.667 |
| 4.4 | 0.002 | 0.371 | 0.002 | 0.012 | 0.176 | 0.008 | 123 | 0.8 |
| 4.6 | 0.002 | 0.458 | 0.003 | 0.025 | 0.212 | 0.010 | 152 | 1.07 |
| 4.8 | 0.002 | 0.608 | 0.004 | 0.049 | 0.225 | 0.014 | 187 | 1.42 |
| 5.0 | 0.002 | 0.769 | 0.005 | 0.080 | 0.216 | 0.017 | 212 | 1.72 |
| 5.2 | 0.002 | 0.719 | 0.006 | 0.082 | 0.212 | 0.015 | 217 | 1.83 |
| 5.4 | 0.002 | 0.593 | 0.009 | 0.058 | 0.234 | 0.010 | 210 | 1.83 |
| 5.6 | 0.002 | 0.610 | 0.015 | 0.043 | 0.286 | 0.008 | 205 | 1.9 |
| 5.8 | 0.002 | 0.528 | 0.024 | 0.033 | 0.268 | 0.006 | 196 | 2.09 |
| 6.0 | 0.002 | 0.462 | 0.039 | 0.023 | 0.225 | 0.004 | 186 | 2.35 |
| 6.2 | 0.002 | 0.465 | 0.052 | 0.017 | 0.216 | 0.003 | 174 | 2.5 |
| 6.4 | 0.002 | 0.388 | 0.048 | 0.014 | 0.185 | 0.002 | 154 | 2.32 |
| 6.6 | 0.001 | 0.285 | 0.035 | 0.009 | 0.159 | 0.001 | 127 | 1.91 |
| 6.8 | 0.001 | 0.237 | 0.029 | 0.005 | 0.154 | 0.001 | 98.9 | 1.45 |
| 7.0 | 0.000 | 0.148 | 0.020 | 0.002 | 0.102 | 0.000 | 67.2 | 0.976 |
| 7.2 | 0.000 | 0.060 | 0.008 | 0.001 | 0.043 | 0.000 | 35.4 | 0.517 |
| 7.4 | 0.000 | 0.009 | 0.001 | 0.000 | 0.006 | 0.000 | 13.1 | 0.193 |
| 7.6 | 0.000 | 0.000 | 0.000 | 0.000 | 0.000 | 0.000 | 3.14 | 0.0465 |
| 23.0 | 0.014 | 0.000 | 0.000 | 0.001 | 0.000 | 0.000 | 265 | 5.59 |
| 23.2 | 0.284 | 0.000 | 0.000 | 0.010 | 0.006 | 0.005 | 912 | 19.3 |
| 23.4 | 1.406 | 0.002 | 0.002 | 0.044 | 0.037 | 0.020 | 1860 | 39.4 |
| 23.6 | 2.037 | 0.003 | 0.008 | 0.055 | 0.062 | 0.025 | 2340 | 49.6 |
| 23.8 | 1.239 | 0.002 | 0.019 | 0.027 | 0.034 | 0.012 | 1970 | 42 |
| 24.0 | 0.709 | 0.002 | 0.026 | 0.010 | 0.013 | 0.004 | 1260 | 27 |
| 24.2 | 0.367 | 0.001 | 0.018 | 0.003 | 0.005 | 0.001 | 670 | 14.5 |
| 24.4 | 0.098 | 0.000 | 0.006 | 0.001 | 0.001 | 0.000 | 284 | 6.18 |
| 24.6 | 0.010 | 0.000 | 0.001 | 0.000 | 0.000 | 0.000 | 85.3 | 1.87 |

The peaks at 1.5 keV are below. A peak's place in LAK is the energy that has the same share of the electrons above it.

| Phase | Binding energy (eV) | In LAK (eV) | Height (b/eV per atom) | Made of |
| --- | --- | --- | --- | --- |
| MnF3 | 0.7 ± <0.1 | 0.7 | 60.7 | Mn d 70%, F p 19% |
| MnF3 | 2.9 ± 0.1 | 2.8 | 232 | F p 77%, Mn d 17% |
| MnF3 | 5.2 ± 0.1 | 5.1 | 217 | F p 47%, Mn d 30%, Mn p 20% |
| MnF3 | 23.6 ± 0.5 | 24.1 | 2340 | F s 98% |

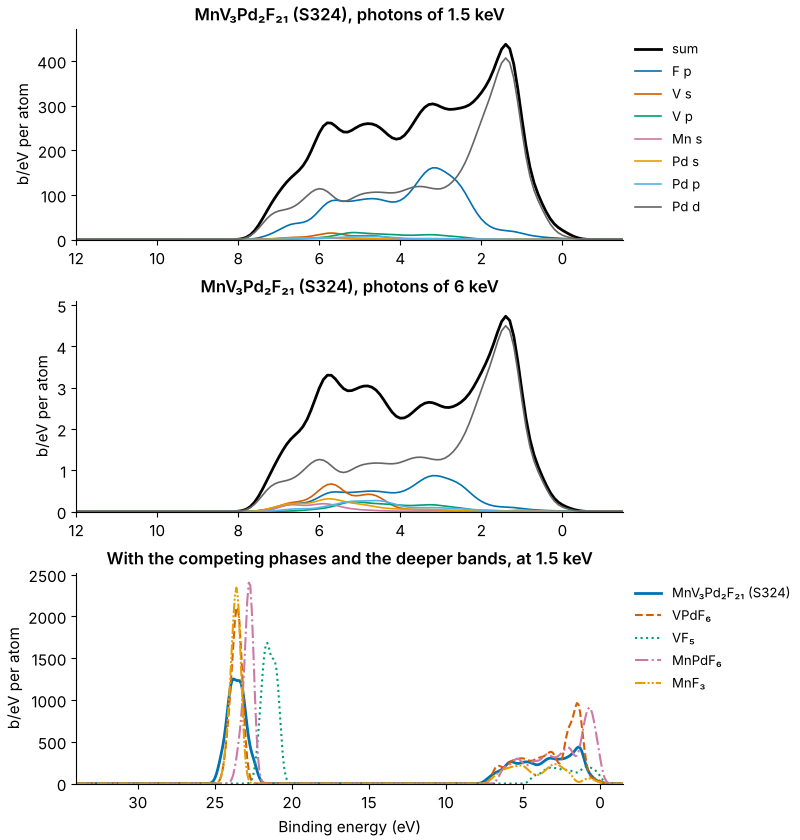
The valence photoemission of MnV3Pd2F21 (S324) in r²SCAN+U (with no U in VF5) without spin–orbit coupling, by orbital at two photon energies, and beside its competing phases. Each crystal's energies are counted from its own valence top, or Fermi level if it has no gap, and lines are drawn 0.6 eV wide. The first two panels are scaled to the upper band, so a deeper peak may run off them.

### Wall times

Each is the whole time from the start to the converged result. Like runs can differ several times over from one machine to another.

```
VASP, r²SCAN+U, valence states, MnV3Pd2F21 (S324), 54 atoms, 500 eV, 4×3×3 k-points: 95.7 min on 16 virtual CPU cores (AMD EPYC)
VASP, LAK+U, valence states, MnV3Pd2F21 (S324), 54 atoms, 500 eV, 4×3×3 k-points: 145.1 min on 16 virtual CPU cores (AMD EPYC)
VASP, r²SCAN+U, valence states, VPdF6, 8 atoms, 500 eV, 7×7×6 k-points: 8.6 min on 16 virtual CPU cores (Intel(R) Xeon(R) Processor @ 2.80GHz)
VASP, LAK+U, valence states, VPdF6, 8 atoms, 500 eV, 7×7×6 k-points: 11.0 min on 16 virtual CPU cores (AMD EPYC)
VASP, r²SCAN, valence states, VF5, 48 atoms, 500 eV, 5×4×2 k-points: 18.8 min on 16 virtual CPU cores (AMD EPYC)
VASP, LAK, valence states, VF5, 48 atoms, 500 eV, 5×4×2 k-points: 22.1 min on 16 virtual CPU cores (Intel(R) Xeon(R) Processor @ 2.80GHz)
VASP, r²SCAN+U, valence states, MnPdF6, 8 atoms, 500 eV, 8×7×6 k-points: 5.8 min on 16 virtual CPU cores (Intel(R) Xeon(R) Processor)
VASP, LAK+U, valence states, MnPdF6, 8 atoms, 500 eV, 8×7×6 k-points: 8.0 min on 16 virtual CPU cores (AMD EPYC)
VASP, r²SCAN+U, valence states, MnF3, 8 atoms, 500 eV, 7×7×6 k-points: 5.1 min on 16 virtual CPU cores (AMD EPYC)
VASP, LAK+U, valence states, MnF3, 8 atoms, 500 eV, 7×7×6 k-points: 4.7 min on 16 virtual CPU cores (Intel(R) Xeon(R) Processor)
```

